# Simulated properties of K2Rb2AgHgAs6S18, polymorph S5

The nominal charges in K2Rb2AgHgAs6S18 are K +1, Rb +1, Ag +1, Hg +1, As +5 and S -2. A structure search gave the polymorphs and their orderings their names. “The learned potential” is the interatomic potential of that search. Our DFT code, like VASP, is a plane-wave DFT code. These logs supplement a report on the compound, whose other calculations supply the inputs that aren't derived here.

S5, an ordered state, as relaxed in r²SCAN+rVV10 with no U, in fractional coordinates:
P1; a 7.040, b 15.049, c 15.080, α 86.0, β 82.3, γ 89.9
K 0.179 0.860 0.065
K 0.611 0.810 0.215
K 0.630 0.292 0.240
K 0.017 0.155 0.428
Rb 0.796 0.251 0.865
Rb 0.856 0.744 0.784
Rb 0.450 0.156 0.587
Rb 0.975 0.701 0.450
Ag 0.377 0.753 0.880
Ag 0.471 0.647 0.572
Hg 0.084 0.342 0.085
Hg 0.384 0.394 0.538
As 0.252 0.119 0.010
As 0.188 0.543 0.980
As 0.722 0.530 0.084
As 0.687 0.945 0.957
As 0.909 0.047 0.699
As 0.909 0.471 0.610
As 0.392 0.475 0.736
As 0.380 0.876 0.661
As 0.578 0.973 0.397
As 0.517 0.585 0.342
As 0.140 0.396 0.336
As 0.058 0.994 0.263
S 0.609 0.805 0.992
S 0.275 0.259 0.959
S 0.527 0.947 0.835
S 0.366 0.996 0.184
S 0.754 0.389 0.046
S 0.114 0.680 0.001
S 0.349 0.620 0.222
S 0.417 0.503 0.162
S 0.419 0.124 0.132
S 0.500 0.567 0.915
S 0.602 0.071 0.772
S 0.551 0.448 0.858
S 0.336 0.738 0.718
S 0.957 0.182 0.645
S 0.202 0.863 0.545
S 0.000 0.926 0.884
S 0.495 0.347 0.684
S 0.754 0.592 0.649
S 0.028 0.548 0.857
S 0.086 0.428 0.801
S 0.069 0.052 0.825
S 0.193 0.535 0.545
S 0.271 0.984 0.476
S 0.332 0.307 0.413
S 0.038 0.851 0.274
S 0.607 0.115 0.369
S 0.885 0.007 0.141
S 0.681 0.850 0.587
S 0.132 0.287 0.241
S 0.486 0.710 0.408
S 0.763 0.474 0.476
S 0.844 0.360 0.415
S 0.746 0.972 0.519
S 0.818 0.622 0.266
S 0.942 0.132 0.080
S 0.896 0.508 0.203
Rb has 8 to 10 S at 3.27–3.92 Å (uncounted ones from 4.01); K has 6 to 9 S at 2.99–3.73 Å; Ag has 4 S at 2.52–2.95 Å; Hg has 3 S at 2.44–2.56 Å; As has 3 S at 2.15–2.37 Å; S–S contacts of 2.05–2.07 Å.
By those neighbours, the Rb polyhedra share corners, edges and faces with one another and form chains; the K polyhedra share corners, edges and faces with one another and form chains; the Ag polyhedra share corners with one another and form isolated groups; no two Hg share an anion; no two As share an anion. All the bonds between cations and anions together form sheets.

A calculation below may use another cell or other axes, or relax the structure again.

## Charges and bonding of K2Rb2AgHgAs6S18 in polymorph S5

It is one ordered structure, in space group P1.

Bader's analysis divides space at the surfaces across which the electron density has no gradient, so that each nucleus has a basin. The basins were found in the density of all electrons, rebuilt from the projector-augmented waves, with the weights of Yu and Trinkle in critic2. The smooth valence density was then added up in them, since a grid can't resolve the cusps at the nuclei.

The cell has 60 atoms, and these vectors in Å, which fix the axes x, y and z and all fractional coordinates: a₁ = (7.0401, -0.0214, 0.0010); a₂ = (2.0541, 14.9392, 0.0095); a₃ = (0.0274, 1.0423, 15.0132). The density is that of r²SCAN+rVV10 in VASP at 600 eV, on a 3×1×1 mesh of k-points, and is tabulated on a grid of 108×216×216 points.

```
       N       E                     dE             d eps       ncg     rms          rms(c)
DAV:   1    -0.711297406396E+03   -0.71130E+03   -0.17613E+01  1808   0.236E+01    0.754E+00
DAV:   2    -0.710924886243E+03    0.37252E+00   -0.38840E+00  1936   0.127E+01    0.154E+01
DAV:   3    -0.710927516241E+03   -0.26300E-02   -0.66059E-01  2256   0.223E+00    0.113E+01
DAV:   4    -0.710915266534E+03    0.12250E-01   -0.99936E-02  2544   0.941E-01    0.275E+00
DAV:   5    -0.710880406681E+03    0.34860E-01   -0.22563E-01  2160   0.423E+00    0.351E+00
DAV:   6    -0.710895297787E+03   -0.14891E-01   -0.17864E-01  1968   0.878E-01    0.269E+00
DAV:   7    -0.710888417899E+03    0.68799E-02   -0.16289E-02  2336   0.938E-01    0.212E+00
DAV:   8    -0.710888251879E+03    0.16602E-03   -0.10657E-02  2256   0.240E-01    0.107E+00
DAV:   9    -0.710887629948E+03    0.62193E-03   -0.10383E-03  2264   0.191E-01    0.414E-01
DAV:  10    -0.710887430342E+03    0.19961E-03   -0.10597E-03  2000   0.105E-01    0.234E-01
DAV:  11    -0.710887342530E+03    0.87812E-04   -0.25861E-04  1816   0.796E-02    0.140E-01
DAV:  12    -0.710887285640E+03    0.56890E-04   -0.22950E-04  1448   0.878E-02    0.923E-02
DAV:  13    -0.710887282686E+03    0.29543E-05   -0.16016E-04  1360   0.519E-02
   1 F= -.71088728E+03 E0= -.71088728E+03  d E =-.158851E-78
```

This is critic2's table, with the atoms in order of atomic number. Volumes are in bohr³, each of 0.14818 Å³. The last column has the valence electrons in each basin, and the columns cp, ncp and mult, which label the sites, aren't used. Nor are Pop and Lap, the sums of the whole density and its Laplacian, which the cusps spoil.

```
* Integrated atomic properties
# Integrable properties 1 to 4
# Id   cp   ncp   Name  Z   mult     Volume            Pop             Lap          electrons
  1    1    1      S    16  --   2.26872264E+02  1.70984772E+01 -1.42923433E-01  6.78507665E+00
  2    2    2      S    16  --   2.25293479E+02  1.70272807E+01  1.35009894E-02  6.62414446E+00
  3    3    3      S    16  --   1.64026008E+02  1.60635423E+01  6.02305233E-01  6.33704418E+00
  4    4    4      S    16  --   1.76336504E+02  1.63585286E+01 -6.24932635E-02  6.39306316E+00
  5    5    5      S    16  --   2.03872892E+02  1.69499836E+01 -1.47157905E+00  6.68717109E+00
  6    6    6      S    16  --   2.20038856E+02  1.70569387E+01  2.16549454E-01  6.76543103E+00
  7    7    7      S    16  --   1.99692845E+02  1.67373110E+01  1.08764039E-01  6.34040666E+00
  8    8    8      S    16  --   1.67771528E+02  1.65062525E+01  3.11731645E-01  6.33493559E+00
  9    9    9      S    16  --   1.92480151E+02  1.60713752E+01  8.44625343E-03  6.31039060E+00
  10   10   10     S    16  --   1.64895910E+02  1.59025282E+01 -2.64688207E-01  6.31980617E+00
  11   11   11     S    16  --   1.93037315E+02  1.65005520E+01  8.24537246E-03  6.39454437E+00
  12   12   12     S    16  --   1.67516550E+02  1.60963265E+01 -1.75149100E-01  6.30709607E+00
  13   13   13     S    16  --   1.93085137E+02  1.64191344E+01  5.26147671E-01  6.70950680E+00
  14   14   14     S    16  --   2.65426457E+02  1.65264312E+01  5.97187583E-01  6.85091591E+00
  15   15   15     S    16  --   1.85476118E+02  1.59071310E+01  5.00293146E-02  6.33082324E+00
  16   16   16     S    16  --   1.81885254E+02  1.94751596E+01 -3.86599914E-01  6.39382368E+00
  17   17   17     S    16  --   2.23248814E+02  1.64933942E+01  1.18882453E-01  6.68025066E+00
  18   18   18     S    16  --   1.98324783E+02  1.68332243E+01 -7.37841125E-02  6.77357765E+00
  19   19   19     S    16  --   1.71079263E+02  1.68607121E+01  5.52672777E-01  6.32622746E+00
  20   20   20     S    16  --   1.83779586E+02  1.61522353E+01 -2.46319334E-01  6.35990167E+00
  21   21   21     S    16  --   1.90638390E+02  1.61273787E+01  4.39923970E-02  6.33790489E+00
  22   22   22     S    16  --   1.80718246E+02  1.62870298E+01  2.83564040E-02  6.71356627E+00
  23   23   23     S    16  --   1.80197196E+02  1.60479279E+01 -1.62252695E-01  6.38571675E+00
  24   24   24     S    16  --   1.91273022E+02  1.68708369E+01 -3.33568041E-01  6.69842711E+00
  25   25   25     S    16  --   2.49324992E+02  1.72496852E+01 -3.56824983E-01  6.84819388E+00
  26   26   26     S    16  --   2.32293713E+02  1.64718623E+01  2.18292925E-01  6.85398806E+00
  27   27   27     S    16  --   1.75249035E+02  1.58422525E+01  4.64697242E-02  6.37661740E+00
  28   28   28     S    16  --   1.81788609E+02  1.59338448E+01 -4.07904687E-02  6.34719771E+00
  29   29   29     S    16  --   2.03295292E+02  1.76600425E+01  4.63557822E-01  6.68602817E+00
  30   30   30     S    16  --   2.08033643E+02  1.63847398E+01  2.19524179E-01  6.77863305E+00
  31   31   31     S    16  --   1.55067179E+02  1.60060890E+01  1.47404426E-01  6.32095784E+00
  32   32   32     S    16  --   1.90346704E+02  1.63178295E+01 -2.57597135E-01  6.39255422E+00
  33   33   33     S    16  --   1.75249600E+02  1.63209480E+01 -1.37630847E-01  6.37477329E+00
  34   34   34     S    16  --   1.84767506E+02  1.58645942E+01 -2.27426976E-01  6.37100028E+00
  35   35   35     S    16  --   1.90809388E+02  1.60811269E+01 -2.24397245E-01  6.33566283E+00
  36   36   36     S    16  --   1.61613497E+02  1.68969403E+01 -4.66884343E-01  6.34373238E+00
  37   37   37     K    19  --   1.42833084E+02  1.82915047E+01  2.82194738E-02  8.18458780E+00
  38   38   38     K    19  --   1.53041612E+02  1.80002279E+01  1.18105166E-02  8.15876162E+00
  39   39   39     K    19  --   1.46808730E+02  1.94913371E+01 -1.47992650E+00  8.15402055E+00
  40   40   40     K    19  --   1.44386322E+02  1.75031105E+01 -1.84417263E-01  8.16995102E+00
  41   41   41     As   33  --   1.51782281E+02  3.18417348E+01  7.91539567E-03  1.42271014E+01
  42   42   42     As   33  --   1.27898850E+02  3.26622313E+01 -1.01821567E-01  1.42005685E+01
  43   43   43     As   33  --   1.39809365E+02  3.14334827E+01  2.00122466E-01  1.41657020E+01
  44   44   44     As   33  --   1.53894209E+02  3.18586507E+01  9.76005682E-02  1.42438013E+01
  45   45   45     As   33  --   1.50289229E+02  3.87404967E+01 -5.37426874E-02  1.42177189E+01
  46   46   46     As   33  --   1.48202920E+02  3.16507234E+01  9.24908917E-02  1.41722113E+01
  47   47   47     As   33  --   1.23170038E+02  3.12094964E+01  1.30541548E-01  1.41310555E+01
  48   48   48     As   33  --   1.45014776E+02  3.27350474E+01 -1.09506239E-01  1.42040812E+01
  49   49   49     As   33  --   1.54175324E+02  3.11374749E+01 -4.59951809E-02  1.42164262E+01
  50   50   50     As   33  --   1.37923338E+02  3.25051130E+01  1.88250915E-01  1.42064246E+01
  51   51   51     As   33  --   1.37443926E+02  3.06691998E+01  4.15047219E-01  1.41857093E+01
  52   52   52     As   33  --   1.52583494E+02  3.14412913E+01  3.63626256E-01  1.42274920E+01
  53   53   53     Rb   37  --   2.04012844E+02  4.54769810E+01 -4.67984310E-01  8.14000256E+00
  54   54   54     Rb   37  --   1.91507632E+02  3.46032119E+01  2.11790644E-01  8.16090331E+00
  55   55   55     Rb   37  --   1.92489993E+02  3.45916146E+01  8.61743863E-01  8.16806994E+00
  56   56   56     Rb   37  --   1.86876154E+02  3.47506686E+01 -3.52663745E-01  8.16179032E+00
  57   57   57     Ag   47  --   1.45385953E+02  4.49189371E+01 -4.41546878E-01  1.86069158E+01
  58   58   58     Ag   47  --   1.42061219E+02  4.48140427E+01 -1.63641621E-01  1.85624253E+01
  59   59   59     Hg   80  --   1.68306325E+02  8.35090702E+01  2.01442522E+00  1.94608078E+01
  60   60   60     Hg   80  --   1.64830927E+02  7.74243059E+01 -4.73490497E-01  1.94843836E+01
------------------------------------------------------------------------------------------------
  Sum                            1.06595343E+04  1.45665960E+03 -2.29764541E-11  5.46000003E+02
```

critic2 took 18.5 s, reading the grids included, with 16 threads (Intel(R) Xeon(R) Processor @ 2.80GHz).

The basins hold 546.000 of the cell's 546 valence electrons, and fill 1579.58 of its 1579.58 Å³. An atom's charge is the valence count that the calculation gives it, less the electrons N in its basin. Its radius is that of a sphere of the basin's volume.

| Site | Atoms | Fractional position | Valence | N | Charge (e) | Volume (Å³) | Radius (Å) |
| --- | --- | --- | --- | --- | --- | --- | --- |
| K1 | 1 | 0.821 0.935 0.140 | 9 | 8.185 | +0.815 | 21.17 | 1.72 |
| K2 | 1 | 0.389 0.785 0.190 | 9 | 8.159 | +0.841 | 22.68 | 1.76 |
| K3 | 1 | 0.370 0.760 0.708 | 9 | 8.154 | +0.846 | 21.75 | 1.73 |
| K4 | 1 | 0.983 0.572 0.845 | 9 | 8.170 | +0.830 | 21.40 | 1.72 |
| Rb1 | 1 | 0.204 0.135 0.749 | 9 | 8.140 | +0.860 | 30.23 | 1.93 |
| Rb2 | 1 | 0.144 0.216 0.256 | 9 | 8.161 | +0.839 | 28.38 | 1.89 |
| Rb3 | 1 | 0.550 0.413 0.844 | 9 | 8.168 | +0.832 | 28.52 | 1.90 |
| Rb4 | 1 | 0.025 0.550 0.299 | 9 | 8.162 | +0.838 | 27.69 | 1.88 |
| Ag1 | 1 | 0.623 0.120 0.247 | 19 | 18.607 | +0.393 | 21.54 | 1.73 |
| Ag2 | 1 | 0.529 0.428 0.353 | 19 | 18.562 | +0.438 | 21.05 | 1.71 |
| Hg1 | 1 | 0.916 0.915 0.658 | 20 | 19.461 | +0.539 | 24.94 | 1.81 |
| Hg2 | 1 | 0.616 0.462 0.606 | 20 | 19.484 | +0.516 | 24.43 | 1.80 |
| As1 | 1 | 0.748 0.990 0.881 | 15 | 14.227 | +0.773 | 22.49 | 1.75 |
| As2 | 1 | 0.812 0.020 0.457 | 15 | 14.201 | +0.799 | 18.95 | 1.65 |
| As3 | 1 | 0.278 0.916 0.470 | 15 | 14.166 | +0.834 | 20.72 | 1.70 |
| As4 | 1 | 0.313 0.043 0.055 | 15 | 14.244 | +0.756 | 22.80 | 1.76 |
| As5 | 1 | 0.091 0.301 0.953 | 15 | 14.218 | +0.782 | 22.27 | 1.75 |
| As6 | 1 | 0.091 0.390 0.529 | 15 | 14.172 | +0.828 | 21.96 | 1.74 |
| As7 | 1 | 0.608 0.264 0.525 | 15 | 14.131 | +0.869 | 18.25 | 1.63 |
| As8 | 1 | 0.620 0.339 0.124 | 15 | 14.204 | +0.796 | 21.49 | 1.72 |
| As9 | 1 | 0.422 0.603 0.027 | 15 | 14.216 | +0.784 | 22.85 | 1.76 |
| As10 | 1 | 0.483 0.658 0.415 | 15 | 14.206 | +0.794 | 20.44 | 1.70 |
| As11 | 1 | 0.860 0.664 0.604 | 15 | 14.186 | +0.814 | 20.37 | 1.69 |
| As12 | 1 | 0.942 0.737 0.006 | 15 | 14.227 | +0.773 | 22.61 | 1.75 |
| S1 | 1 | 0.391 0.008 0.195 | 6 | 6.785 | -0.785 | 33.62 | 2.00 |
| S2 | 1 | 0.725 0.041 0.741 | 6 | 6.624 | -0.624 | 33.38 | 2.00 |
| S3 | 1 | 0.473 0.165 0.053 | 6 | 6.337 | -0.337 | 24.31 | 1.80 |
| S4 | 1 | 0.634 0.816 0.004 | 6 | 6.393 | -0.393 | 26.13 | 1.84 |
| S5 | 1 | 0.246 0.954 0.611 | 6 | 6.687 | -0.687 | 30.21 | 1.93 |
| S6 | 1 | 0.886 0.999 0.320 | 6 | 6.765 | -0.765 | 32.61 | 1.98 |
| S7 | 1 | 0.651 0.778 0.380 | 6 | 6.340 | -0.340 | 29.59 | 1.92 |
| S8 | 1 | 0.583 0.838 0.497 | 6 | 6.335 | -0.335 | 24.86 | 1.81 |
| S9 | 1 | 0.581 0.868 0.876 | 6 | 6.310 | -0.310 | 28.52 | 1.90 |
| S10 | 1 | 0.500 0.085 0.433 | 6 | 6.320 | -0.320 | 24.44 | 1.80 |
| S11 | 1 | 0.398 0.228 0.929 | 6 | 6.394 | -0.394 | 28.61 | 1.90 |
| S12 | 1 | 0.449 0.142 0.552 | 6 | 6.307 | -0.307 | 24.82 | 1.81 |
| S13 | 1 | 0.664 0.282 0.262 | 6 | 6.710 | -0.710 | 28.61 | 1.90 |
| S14 | 1 | 0.043 0.355 0.818 | 6 | 6.851 | -0.851 | 39.33 | 2.11 |
| S15 | 1 | 0.798 0.455 0.137 | 6 | 6.331 | -0.331 | 27.48 | 1.87 |
| S16 | 1 | 0.000 0.116 0.074 | 6 | 6.394 | -0.394 | 26.95 | 1.86 |
| S17 | 1 | 0.505 0.316 0.653 | 6 | 6.680 | -0.680 | 33.08 | 1.99 |
| S18 | 1 | 0.246 0.351 0.408 | 6 | 6.774 | -0.774 | 29.39 | 1.91 |
| S19 | 1 | 0.972 0.143 0.452 | 6 | 6.326 | -0.326 | 25.35 | 1.82 |
| S20 | 1 | 0.914 0.199 0.572 | 6 | 6.360 | -0.360 | 27.23 | 1.87 |
| S21 | 1 | 0.931 0.175 0.948 | 6 | 6.338 | -0.338 | 28.25 | 1.89 |
| S22 | 1 | 0.807 0.455 0.465 | 6 | 6.714 | -0.714 | 26.78 | 1.86 |
| S23 | 1 | 0.729 0.524 0.016 | 6 | 6.386 | -0.386 | 26.70 | 1.85 |
| S24 | 1 | 0.668 0.587 0.693 | 6 | 6.698 | -0.698 | 28.34 | 1.89 |
| S25 | 1 | 0.962 0.726 0.149 | 6 | 6.848 | -0.848 | 36.95 | 2.07 |
| S26 | 1 | 0.394 0.631 0.885 | 6 | 6.854 | -0.854 | 34.42 | 2.02 |
| S27 | 1 | 0.115 0.859 0.993 | 6 | 6.377 | -0.377 | 25.97 | 1.84 |
| S28 | 1 | 0.319 0.413 0.150 | 6 | 6.347 | -0.347 | 26.94 | 1.86 |
| S29 | 1 | 0.868 0.759 0.713 | 6 | 6.686 | -0.686 | 30.13 | 1.93 |
| S30 | 1 | 0.514 0.592 0.290 | 6 | 6.779 | -0.779 | 30.83 | 1.95 |
| S31 | 1 | 0.237 0.524 0.526 | 6 | 6.321 | -0.321 | 22.98 | 1.76 |
| S32 | 1 | 0.156 0.585 0.640 | 6 | 6.393 | -0.393 | 28.21 | 1.89 |
| S33 | 1 | 0.254 0.481 0.028 | 6 | 6.375 | -0.375 | 25.97 | 1.84 |
| S34 | 1 | 0.182 0.734 0.378 | 6 | 6.371 | -0.371 | 27.38 | 1.87 |
| S35 | 1 | 0.058 0.920 0.868 | 6 | 6.336 | -0.336 | 28.27 | 1.89 |
| S36 | 1 | 0.103 0.797 0.492 | 6 | 6.344 | -0.344 | 23.95 | 1.79 |

For an error bar the charges were found again in r²SCAN with lighter settings: 500 eV, a 2×1×1 mesh, a grid of 90×180×180 points and no rVV10.

```
* Integrated atomic properties
# Integrable properties 1 to 4
# Id   cp   ncp   Name  Z   mult     Volume            Pop             Lap          electrons
  1    1    1      S    16  --   2.26896424E+02  1.64216761E+01 -8.95176016E-02  6.79098903E+00
  2    2    2      S    16  --   2.25315939E+02  1.61963516E+01  1.27348530E-01  6.62910023E+00
  3    3    3      S    16  --   1.64054662E+02  1.56161503E+01  1.47046757E-01  6.33919611E+00
  4    4    4      S    16  --   1.76297233E+02  1.69537527E+01  3.82421594E-01  6.39368003E+00
  5    5    5      S    16  --   2.03868397E+02  1.71683694E+01 -3.29596140E-04  6.69024607E+00
  6    6    6      S    16  --   2.20073257E+02  1.63061174E+01 -7.69573517E-01  6.76995653E+00
  7    7    7      S    16  --   1.99671087E+02  1.58380745E+01 -6.30355437E-02  6.34144400E+00
  8    8    8      S    16  --   1.67714906E+02  1.57051806E+01 -6.75843882E-02  6.33527443E+00
  9    9    9      S    16  --   1.92504746E+02  1.57462568E+01 -3.17212513E-01  6.31045807E+00
  10   10   10     S    16  --   1.64858514E+02  1.65712261E+01  1.19165645E-02  6.32043733E+00
  11   11   11     S    16  --   1.92959107E+02  1.75196945E+01  2.27421341E-01  6.39513871E+00
  12   12   12     S    16  --   1.67517538E+02  1.56443399E+01  2.04171178E-01  6.30886507E+00
  13   13   13     S    16  --   1.93046759E+02  1.69562125E+01 -2.00860809E+00  6.71275706E+00
  14   14   14     S    16  --   2.65464632E+02  1.79891680E+01  3.86866460E-01  6.85576756E+00
  15   15   15     S    16  --   1.85501193E+02  1.61336497E+01 -1.14654262E-01  6.33333643E+00
  16   16   16     S    16  --   1.81818088E+02  1.70611918E+01  4.63190382E-01  6.39496516E+00
  17   17   17     S    16  --   2.23254994E+02  1.60944221E+01  1.96585955E-02  6.68436453E+00
  18   18   18     S    16  --   1.98389382E+02  1.65501901E+01  6.49317986E-01  6.77785993E+00
  19   19   19     S    16  --   1.71047791E+02  1.57062159E+01  6.67717078E-01  6.32719642E+00
  20   20   20     S    16  --   1.83753673E+02  1.70625416E+01 -4.15834980E-01  6.36068038E+00
  21   21   21     S    16  --   1.90610570E+02  1.57173381E+01 -1.24610293E-01  6.33766972E+00
  22   22   22     S    16  --   1.80733136E+02  1.65122645E+01  1.41197535E-01  6.71558216E+00
  23   23   23     S    16  --   1.80135205E+02  1.59762742E+01  8.71024384E-02  6.38550000E+00
  24   24   24     S    16  --   1.91226704E+02  1.66725187E+01 -5.39483094E-02  6.70173703E+00
  25   25   25     S    16  --   2.49058494E+02  1.65725071E+01  2.70068820E-01  6.84096204E+00
  26   26   26     S    16  --   2.32179825E+02  1.60790668E+01  5.75965381E-01  6.85114157E+00
  27   27   27     S    16  --   1.75210099E+02  1.60035923E+01  5.88956689E-02  6.37745878E+00
  28   28   28     S    16  --   1.81759493E+02  1.65393347E+01 -1.03317279E-01  6.34868520E+00
  29   29   29     S    16  --   2.03272023E+02  1.61612873E+01  3.33181241E-01  6.68921494E+00
  30   30   30     S    16  --   2.07977236E+02  1.63805783E+01  4.68312176E-01  6.78101535E+00
  31   31   31     S    16  --   1.55068217E+02  1.57688090E+01  2.52135818E-01  6.32133418E+00
  32   32   32     S    16  --   1.90317347E+02  1.66273615E+01  2.14492659E-01  6.39461629E+00
  33   33   33     S    16  --   1.75220870E+02  1.61882996E+01 -1.06994093E-01  6.37579470E+00
  34   34   34     S    16  --   1.84693829E+02  1.69083836E+01  8.58089408E-01  6.37164934E+00
  35   35   35     S    16  --   1.90807329E+02  1.63178356E+01 -9.53380684E-02  6.33597409E+00
  36   36   36     S    16  --   1.61632813E+02  1.55532370E+01 -6.44128822E-02  6.34543033E+00
  37   37   37     K    19  --   1.43018747E+02  1.82009585E+01 -1.68056630E-02  8.18258137E+00
  38   38   38     K    19  --   1.53224226E+02  1.82484753E+01 -1.17374075E-01  8.15653244E+00
  39   39   39     K    19  --   1.46917459E+02  1.74193674E+01  1.97835781E-02  8.15165165E+00
  40   40   40     K    19  --   1.44515865E+02  1.81816875E+01 -1.12580186E-01  8.16795089E+00
  41   41   41     As   33  --   1.51716147E+02  3.06672647E+01  1.56853813E-02  1.42219305E+01
  42   42   42     As   33  --   1.27864072E+02  3.06236867E+01 -2.73789240E-01  1.41961246E+01
  43   43   43     As   33  --   1.39764778E+02  3.18978453E+01  1.52782554E-03  1.41619954E+01
  44   44   44     As   33  --   1.53780255E+02  3.73950827E+01 -7.49553644E-01  1.42377987E+01
  45   45   45     As   33  --   1.50271016E+02  3.09636931E+01 -1.10518711E-02  1.42145590E+01
  46   46   46     As   33  --   1.48144954E+02  3.13485014E+01  1.11693374E-01  1.41687917E+01
  47   47   47     As   33  --   1.23157008E+02  3.04845970E+01 -1.01368190E-01  1.41262195E+01
  48   48   48     As   33  --   1.44939396E+02  3.18476155E+01  2.25241398E-01  1.41991956E+01
  49   49   49     As   33  --   1.54218140E+02  3.15063409E+01 -9.22413479E-01  1.42202115E+01
  50   50   50     As   33  --   1.37919344E+02  3.05930824E+01  6.19950411E-02  1.42039668E+01
  51   51   51     As   33  --   1.37373705E+02  3.06233021E+01  1.68633750E-02  1.41812873E+01
  52   52   52     As   33  --   1.52716703E+02  3.11201605E+01 -8.84281176E-01  1.42354062E+01
  53   53   53     Rb   37  --   2.04219580E+02  3.46902452E+01  3.62033147E-01  8.13770958E+00
  54   54   54     Rb   37  --   1.91696585E+02  5.47318567E+01  1.68881959E+00  8.15863598E+00
  55   55   55     Rb   37  --   1.92686931E+02  3.46233312E+01  9.71905305E-02  8.16622260E+00
  56   56   56     Rb   37  --   1.87053250E+02  3.87332991E+01 -5.91281002E-01  8.15948812E+00
  57   57   57     Ag   47  --   1.45401800E+02  4.41386433E+01 -3.79318367E-01  1.86054326E+01
  58   58   58     Ag   47  --   1.42009530E+02  4.45849430E+01  1.39427591E-02  1.85607392E+01
  59   59   59     Hg   80  --   1.68278867E+02  7.23453778E+01 -2.17762756E-01  1.94586863E+01
  60   60   60     Hg   80  --   1.64734397E+02  7.50068068E+01 -3.88742542E-01  1.94813936E+01
------------------------------------------------------------------------------------------------
  Sum                            1.06595343E+04  1.43919563E+03 -4.50139925E-13  5.45999990E+02
```

critic2 took 11.5 s, reading the grids included, with 16 threads (AMD EPYC).

Then they were found with those settings in the hybrid HSE06.

```
       N       E                     dE             d eps       ncg     rms          rms(c)
DAV:   1    -0.304991518853E+03   -0.30499E+03   -0.19616E+01  1592   0.164E+01    0.837E+00
DAV:   2    -0.305163075373E+03   -0.17156E+00   -0.13575E+00  1880   0.349E+00    0.914E+00
DAV:   3    -0.305135500106E+03    0.27575E-01   -0.10803E-01  2080   0.128E+00    0.722E+00
DAV:   4    -0.305115752550E+03    0.19748E-01   -0.39401E-02  1824   0.729E-01    0.596E+00
DAV:   5    -0.305107026464E+03    0.87261E-02   -0.91686E-03  1248   0.413E-01    0.440E+00
DAV:   6    -0.305102218697E+03    0.48078E-02   -0.43570E-03  1064   0.241E-01    0.336E+00
DAV:   7    -0.305099465888E+03    0.27528E-02   -0.15887E-03   800   0.174E-01    0.249E+00
DAV:   8    -0.305097938636E+03    0.15273E-02   -0.10064E-03   736   0.168E-01    0.185E+00
DAV:   9    -0.305097121956E+03    0.81668E-03   -0.89633E-04   736   0.147E-01    0.137E+00
DAV:  10    -0.305096704642E+03    0.41731E-03   -0.67692E-04   736   0.133E-01    0.102E+00
DAV:  11    -0.305096498383E+03    0.20626E-03   -0.54790E-04   736   0.117E-01    0.749E-01
DAV:  12    -0.305096404013E+03    0.94369E-04   -0.39526E-04   712   0.101E-01    0.549E-01
DAV:  13    -0.305096364942E+03    0.39071E-04   -0.29740E-04   688   0.869E-02    0.400E-01
DAV:  14    -0.305096353156E+03    0.11786E-04   -0.20791E-04   688   0.733E-02
   1 F= -.30509635E+03 E0= -.30509635E+03  d E =-.322049E-38
```

```
* Integrated atomic properties
# Integrable properties 1 to 4
# Id   cp   ncp   Name  Z   mult     Volume            Pop             Lap          electrons
  1    1    1      S    16  --   2.27117219E+02  1.64314860E+01 -1.08950260E-01  6.80061701E+00
  2    2    2      S    16  --   2.25996946E+02  1.62154027E+01  1.13180603E-01  6.64887924E+00
  3    3    3      S    16  --   1.64299711E+02  1.56288721E+01  2.47640966E-01  6.35199474E+00
  4    4    4      S    16  --   1.76482724E+02  1.69685094E+01  3.38587846E-01  6.40899452E+00
  5    5    5      S    16  --   2.04425599E+02  1.71889978E+01  1.82024783E-02  6.71094235E+00
  6    6    6      S    16  --   2.20495510E+02  1.63196843E+01 -6.80466917E-01  6.78297948E+00
  7    7    7      S    16  --   1.99752598E+02  1.58489810E+01 -7.37900902E-02  6.35231392E+00
  8    8    8      S    16  --   1.68092615E+02  1.57240619E+01 -4.85720434E-02  6.35388044E+00
  9    9    9      S    16  --   1.92590782E+02  1.57583229E+01 -3.12166490E-01  6.32286331E+00
  10   10   10     S    16  --   1.65129883E+02  1.65861640E+01  2.64275027E-02  6.33508762E+00
  11   11   11     S    16  --   1.92925277E+02  1.75303231E+01  2.38288273E-01  6.40604032E+00
  12   12   12     S    16  --   1.67652320E+02  1.56573662E+01  1.76277155E-01  6.32161064E+00
  13   13   13     S    16  --   1.93367920E+02  1.69644115E+01 -1.93175406E+00  6.72101297E+00
  14   14   14     S    16  --   2.65976844E+02  1.80013465E+01  3.46502712E-01  6.86819142E+00
  15   15   15     S    16  --   1.85634498E+02  1.61454003E+01 -1.09124642E-01  6.34517966E+00
  16   16   16     S    16  --   1.82007852E+02  1.70745282E+01  4.49527476E-01  6.40843532E+00
  17   17   17     S    16  --   2.23764944E+02  1.61139641E+01  5.09368930E-02  6.70395390E+00
  18   18   18     S    16  --   1.98922330E+02  1.65672481E+01  6.11076446E-01  6.79470660E+00
  19   19   19     S    16  --   1.71199185E+02  1.57199819E+01  6.89648546E-01  6.34076777E+00
  20   20   20     S    16  --   1.83956801E+02  1.70795399E+01 -3.75788338E-01  6.37743795E+00
  21   21   21     S    16  --   1.90793361E+02  1.57321628E+01 -1.23318855E-01  6.35245313E+00
  22   22   22     S    16  --   1.81395401E+02  1.65345665E+01  1.19023903E-01  6.73772391E+00
  23   23   23     S    16  --   1.80333081E+02  1.59909382E+01  7.62759121E-02  6.40028497E+00
  24   24   24     S    16  --   1.91713632E+02  1.66912410E+01 -7.72034057E-02  6.72060466E+00
  25   25   25     S    16  --   2.49434591E+02  1.65849316E+01  3.44338511E-01  6.85399432E+00
  26   26   26     S    16  --   2.32614883E+02  1.60934377E+01  6.08248292E-01  6.86556593E+00
  27   27   27     S    16  --   1.75363392E+02  1.60170187E+01  1.18470295E-02  6.39137333E+00
  28   28   28     S    16  --   1.81804007E+02  1.65498882E+01 -1.07477310E-01  6.35940180E+00
  29   29   29     S    16  --   2.03791200E+02  1.61818582E+01  3.46030130E-01  6.70974949E+00
  30   30   30     S    16  --   2.08209149E+02  1.63897276E+01  5.34704024E-01  6.79032805E+00
  31   31   31     S    16  --   1.55439179E+02  1.57856246E+01  2.55996248E-01  6.33806029E+00
  32   32   32     S    16  --   1.90390355E+02  1.66388556E+01  2.27834070E-01  6.40624578E+00
  33   33   33     S    16  --   1.75426617E+02  1.62022078E+01 -1.31011587E-01  6.38986194E+00
  34   34   34     S    16  --   1.84719243E+02  1.69198750E+01  7.96391534E-01  6.38315205E+00
  35   35   35     S    16  --   1.90950878E+02  1.63313822E+01 -1.37289291E-01  6.35014573E+00
  36   36   36     S    16  --   1.61826999E+02  1.55691147E+01 -7.72581516E-02  6.36109351E+00
  37   37   37     K    19  --   1.43297862E+02  1.82023030E+01 -1.94469375E-02  8.18379272E+00
  38   38   38     K    19  --   1.53552148E+02  1.82497663E+01 -1.05390374E-01  8.15767038E+00
  39   39   39     K    19  --   1.47233224E+02  1.74201231E+01  4.09096335E-02  8.15244528E+00
  40   40   40     K    19  --   1.44725450E+02  1.81833446E+01 -1.18916063E-01  8.16932994E+00
  41   41   41     As   33  --   1.50876966E+02  3.06266652E+01  2.60303943E-02  1.41815907E+01
  42   42   42     As   33  --   1.27427052E+02  3.05903632E+01 -3.28336695E-01  1.41623230E+01
  43   43   43     As   33  --   1.38949455E+02  3.18526633E+01  1.67791646E-02  1.41162751E+01
  44   44   44     As   33  --   1.52916547E+02  3.73534635E+01 -7.77342025E-01  1.41957347E+01
  45   45   45     As   33  --   1.49475985E+02  3.09239303E+01 -1.33668512E-02  1.41744988E+01
  46   46   46     As   33  --   1.47295288E+02  3.13024141E+01  1.11928982E-01  1.41227727E+01
  47   47   47     As   33  --   1.22269083E+02  3.04370293E+01 -9.31159378E-02  1.40784177E+01
  48   48   48     As   33  --   1.44201571E+02  3.18080322E+01  1.67414075E-01  1.41594213E+01
  49   49   49     As   33  --   1.53448066E+02  3.14680414E+01 -9.12777573E-01  1.41813590E+01
  50   50   50     As   33  --   1.37232661E+02  3.05548045E+01  5.71760069E-02  1.41653858E+01
  51   51   51     As   33  --   1.36693997E+02  3.05843274E+01  3.20216860E-02  1.41418885E+01
  52   52   52     As   33  --   1.51875651E+02  3.10802419E+01 -9.09383359E-01  1.41958871E+01
  53   53   53     Rb   37  --   2.04702453E+02  3.46911687E+01  4.35335551E-01  8.13884361E+00
  54   54   54     Rb   37  --   1.92106617E+02  5.47332005E+01  1.74479320E+00  8.15930748E+00
  55   55   55     Rb   37  --   1.92998006E+02  3.46254433E+01  7.46510995E-02  8.16774023E+00
  56   56   56     Rb   37  --   1.87405213E+02  3.87346570E+01 -5.91339409E-01  8.16073253E+00
  57   57   57     Ag   47  --   1.45031960E+02  4.41488831E+01 -5.44783947E-01  1.86147733E+01
  58   58   58     Ag   47  --   1.41676756E+02  4.46007415E+01 -4.01875838E-02  1.85730669E+01
  59   59   59     Hg   80  --   1.66757088E+02  7.23115687E+01 -2.18346301E-01  1.94245994E+01
  60   60   60     Hg   80  --   1.63387648E+02  7.49824154E+01 -3.67121850E-01  1.94562056E+01
------------------------------------------------------------------------------------------------
  Sum                            1.06595343E+04  1.43920301E+03 -3.62743169E-12  5.45999990E+02
```

The error bar is the root of the sum of the squares of the two changes in each element's mean. It covers the settings and the choice between these two functionals, and not the choice of how to divide space.

| Element | First run (e) | Lighter settings (e) | HSE06 (e) | ± |
| --- | --- | --- | --- | --- |
| Rb | +0.842 | +0.845 | +0.843 | 0.002 |
| K | +0.833 | +0.835 | +0.834 | 0.002 |
| Ag | +0.415 | +0.417 | +0.406 | 0.011 |
| Hg | +0.527 | +0.530 | +0.560 | 0.030 |
| As | +0.800 | +0.803 | +0.844 | 0.041 |
| S | -0.505 | -0.507 | -0.521 | 0.015 |

Hirshfeld's rule divides space otherwise. It shares the density at each point among the atoms in proportion to their free, neutral densities, and usually gives smaller charges. Here it was applied to the smooth valence density of the first run.

```
* Integrated atomic properties
# Integrable properties 1 to 4
# Id   cp   ncp   Name  Z   mult     Volume            Pop             Lap          electrons
  1    1    1      S    16  --   1.74053860E+02  1.65397031E+01 -6.00096626E-01  6.24968388E+00
  2    2    2      S    16  --   1.82345361E+02  1.65916159E+01 -3.68790007E-01  6.20982724E+00
  3    3    3      S    16  --   1.44938240E+02  1.57722508E+01 -3.81003843E-01  6.06263832E+00
  4    4    4      S    16  --   1.52400064E+02  1.60229027E+01 -4.84962396E-01  6.07278388E+00
  5    5    5      S    16  --   1.67020503E+02  1.64825424E+01 -4.24349388E-01  6.23936787E+00
  6    6    6      S    16  --   1.72245528E+02  1.65403092E+01 -4.67658834E-01  6.27286643E+00
  7    7    7      S    16  --   1.68887495E+02  1.64388867E+01 -4.41936783E-01  6.05623699E+00
  8    8    8      S    16  --   1.49225835E+02  1.62229004E+01 -4.04051209E-01  6.06631356E+00
  9    9    9      S    16  --   1.67583439E+02  1.57971792E+01 -3.85788187E-01  6.05078040E+00
  10   10   10     S    16  --   1.46773742E+02  1.56114720E+01 -3.47984567E-01  6.04423258E+00
  11   11   11     S    16  --   1.63935402E+02  1.61795739E+01 -4.65873637E-01  6.08795057E+00
  12   12   12     S    16  --   1.52678757E+02  1.58441693E+01 -3.23316980E-01  6.07069100E+00
  13   13   13     S    16  --   1.56145613E+02  1.59089477E+01 -3.55703894E-01  6.22236759E+00
  14   14   14     S    16  --   1.97691815E+02  1.59492179E+01 -7.27068598E-01  6.29864307E+00
  15   15   15     S    16  --   1.61260237E+02  1.56130897E+01 -4.09926256E-01  6.05197506E+00
  16   16   16     S    16  --   1.56222830E+02  1.91460678E+01 -5.27231212E-01  6.07875335E+00
  17   17   17     S    16  --   1.76369836E+02  1.60176999E+01 -4.08585646E-01  6.22468859E+00
  18   18   18     S    16  --   1.58439703E+02  1.63126496E+01 -4.90078211E-01  6.27572611E+00
  19   19   19     S    16  --   1.53080779E+02  1.65926412E+01 -3.69644104E-01  6.07376511E+00
  20   20   20     S    16  --   1.62751543E+02  1.58625588E+01 -4.02892618E-01  6.08412137E+00
  21   21   21     S    16  --   1.64878790E+02  1.58421533E+01 -4.11671906E-01  6.06639356E+00
  22   22   22     S    16  --   1.47485577E+02  1.58031298E+01 -3.28147248E-01  6.24734787E+00
  23   23   23     S    16  --   1.54547115E+02  1.57199185E+01 -4.83581844E-01  6.07253755E+00
  24   24   24     S    16  --   1.55777764E+02  1.63816468E+01 -4.08324407E-01  6.22832639E+00
  25   25   25     S    16  --   1.84689757E+02  1.66637189E+01 -7.42312378E-01  6.28759968E+00
  26   26   26     S    16  --   1.76253704E+02  1.58916069E+01 -7.08477065E-01  6.29927132E+00
  27   27   27     S    16  --   1.52420959E+02  1.55239169E+01 -4.63530254E-01  6.07297924E+00
  28   28   28     S    16  --   1.57174637E+02  1.56325077E+01 -4.21231934E-01  6.06123845E+00
  29   29   29     S    16  --   1.62809019E+02  1.71776534E+01 -4.54141230E-01  6.22279437E+00
  30   30   30     S    16  --   1.65131752E+02  1.58501019E+01 -5.06160695E-01  6.26730765E+00
  31   31   31     S    16  --   1.40364806E+02  1.57327091E+01 -3.60478041E-01  6.06052907E+00
  32   32   32     S    16  --   1.59507897E+02  1.59878794E+01 -4.64443111E-01  6.07788962E+00
  33   33   33     S    16  --   1.51511137E+02  1.59977208E+01 -4.89641029E-01  6.06674476E+00
  34   34   34     S    16  --   1.58503173E+02  1.55532942E+01 -4.18955249E-01  6.07478042E+00
  35   35   35     S    16  --   1.63296944E+02  1.57935319E+01 -3.96348065E-01  6.06296457E+00
  36   36   36     S    16  --   1.45005072E+02  1.66211966E+01 -3.96540282E-01  6.08288432E+00
  37   37   37     K    19  --   2.27322372E+02  1.89645141E+01  1.33400980E+00  8.85243403E+00
  38   38   38     K    19  --   2.49269423E+02  1.86638995E+01  1.31567666E+00  8.81818886E+00
  39   39   39     K    19  --   2.38711480E+02  2.02020751E+01  1.48626378E+00  8.85791167E+00
  40   40   40     K    19  --   2.32214821E+02  1.81779277E+01  1.32011047E+00  8.83976809E+00
  41   41   41     As   33  --   1.81976579E+02  3.24365177E+01  4.95414918E-01  1.47726661E+01
  42   42   42     As   33  --   1.58987593E+02  3.33059388E+01  6.21501440E-01  1.47938425E+01
  43   43   43     As   33  --   1.71406037E+02  3.20719457E+01  6.32617683E-01  1.47587843E+01
  44   44   44     As   33  --   1.79602048E+02  3.24301523E+01  4.41729377E-01  1.47659325E+01
  45   45   45     As   33  --   1.79366761E+02  3.93439491E+01  4.27569765E-01  1.47710518E+01
  46   46   46     As   33  --   1.80122542E+02  3.22988530E+01  6.05425072E-01  1.47737718E+01
  47   47   47     As   33  --   1.57248033E+02  3.18972127E+01  7.22769305E-01  1.47705542E+01
  48   48   48     As   33  --   1.72581744E+02  3.33474907E+01  5.04418249E-01  1.47663870E+01
  49   49   49     As   33  --   1.80645006E+02  3.17227350E+01  4.03600015E-01  1.47514781E+01
  50   50   50     As   33  --   1.67144170E+02  3.31248481E+01  5.37546682E-01  1.47770142E+01
  51   51   51     As   33  --   1.68484151E+02  3.12967926E+01  5.77532036E-01  1.47650858E+01
  52   52   52     As   33  --   1.79706330E+02  3.20162147E+01  4.04370471E-01  1.47520650E+01
  53   53   53     Rb   37  --   3.15389608E+02  4.61586285E+01  1.50763734E+00  8.81663960E+00
  54   54   54     Rb   37  --   2.76767728E+02  3.52912469E+01  1.53932530E+00  8.84394184E+00
  55   55   55     Rb   37  --   2.85780014E+02  3.52518801E+01  1.41369640E+00  8.82420941E+00
  56   56   56     Rb   37  --   2.73609595E+02  3.54399824E+01  1.49929179E+00  8.84578993E+00
  57   57   57     Ag   47  --   1.63664835E+02  4.51512185E+01 -3.16613295E-01  1.88356155E+01
  58   58   58     Ag   47  --   1.60906955E+02  4.50856684E+01 -2.50901477E-01  1.88304261E+01
  59   59   59     Hg   80  --   1.81518436E+02  8.37209973E+01 -4.11473470E-01  1.96722810E+01
  60   60   60     Hg   80  --   1.73699329E+02  7.76398488E+01 -5.70590578E-01  1.96991619E+01
------------------------------------------------------------------------------------------------
  Sum                            1.06595343E+04  1.45665960E+03  7.10829839E-10  5.46000003E+02
```

critic2 took 37.2 s, reading the grids included, with 16 threads (Intel(R) Xeon(R) Processor @ 2.80GHz).

| Element | Valence | Mean N | Hirshfeld charge (e) | Bader charge (e) |
| --- | --- | --- | --- | --- |
| Rb | 9 | 8.833 | +0.167 | +0.842 |
| K | 9 | 8.842 | +0.158 | +0.833 |
| Ag | 19 | 18.833 | +0.167 | +0.415 |
| Hg | 20 | 19.686 | +0.314 | +0.527 |
| As | 15 | 14.768 | +0.232 | +0.800 |
| S | 6 | 6.140 | -0.140 | -0.505 |

The nominal charges are oxidation states that were assumed with the composition, and not calculated, so they need not be this structure's. Against them the mean Bader charges are Rb +0.84 for +1 (84%), K +0.83 for +1 (83%), Ag +0.42 for +1 (42%), Hg +0.53 for +1 (53%), As +0.80 for +5 (16%) and S -0.51 for -2 (25%).

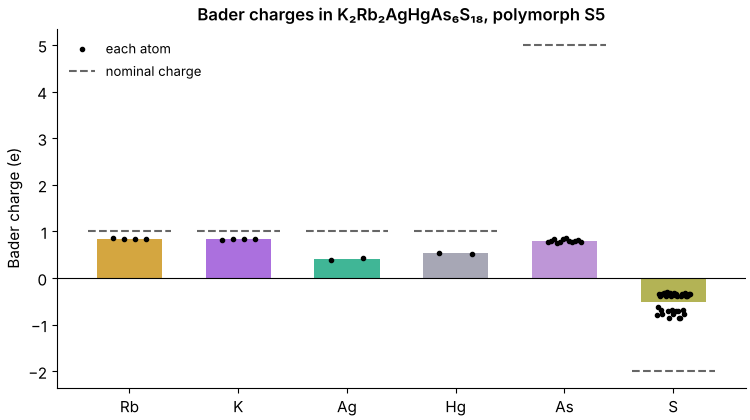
The Bader charge of each atom (dots) and each element's mean (bars), with the assumed nominal charges (dashed).

Neighbours are pairs with no third atom in the sphere that they span, and within 1.2 times either atom's nearest distance, with each distance scaled by the two covalent radii. A contact with under a fifth of the density of the densest one between the same elements is left out, as is one whose line dips twice. Along each pair's straight line the density of all electrons was interpolated, and its least value found. That lies close to the bond critical point of an unbent bond. It is low where closed shells touch, and higher where electrons are shared. Its place divides the distance into two radii.

| Pair | Distance (Å) | In the cell | Least density (e/Å³) | First radius (Å) | Second radius (Å) |
| --- | --- | --- | --- | --- | --- |
| S10–S12 | 2.050 | 1 | 1.026 | 1.02 | 1.02 |
| S19–S20 | 2.051 | 1 | 1.026 | 1.03 | 1.03 |
| S34–S36 | 2.052 | 1 | 1.021 | 1.03 | 1.03 |
| S15–S23 | 2.054 | 1 | 1.018 | 1.03 | 1.03 |
| S4–S9 | 2.055 | 1 | 1.016 | 1.03 | 1.03 |
| S31–S32 | 2.055 | 1 | 1.014 | 1.03 | 1.03 |
| S27–S35 | 2.059 | 1 | 1.007 | 1.03 | 1.03 |
| S7–S8 | 2.062 | 1 | 1.003 | 1.03 | 1.03 |
| S16–S21 | 2.062 | 1 | 1.002 | 1.03 | 1.03 |
| S28–S33 | 2.062 | 1 | 1.004 | 1.03 | 1.03 |
| S11–S3 | 2.067 | 1 | 0.996 | 1.03 | 1.03 |
| As5–S14 | 2.152 | 1 | 0.862 | 0.99 | 1.16 |
| As9–S26 | 2.152 | 1 | 0.858 | 0.99 | 1.16 |
| As12–S25 | 2.154 | 1 | 0.862 | 0.99 | 1.16 |
| As2–S6 | 2.171 | 1 | 0.839 | 1.04 | 1.13 |
| As4–S1 | 2.190 | 1 | 0.812 | 1.05 | 1.14 |
| As1–S2 | 2.191 | 1 | 0.818 | 1.03 | 1.16 |
| As10–S30 | 2.191 | 1 | 0.817 | 1.05 | 1.14 |
| As8–S13 | 2.193 | 1 | 0.814 | 1.01 | 1.18 |
| As6–S18 | 2.200 | 1 | 0.800 | 1.01 | 1.19 |
| As7–S17 | 2.221 | 1 | 0.775 | 1.07 | 1.15 |
| As3–S5 | 2.232 | 1 | 0.757 | 1.05 | 1.18 |
| As11–S29 | 2.251 | 1 | 0.738 | 1.08 | 1.17 |
| As11–S24 | 2.269 | 1 | 0.711 | 1.07 | 1.20 |
| As4–S3 | 2.282 | 1 | 0.709 | 1.07 | 1.21 |
| As7–S12 | 2.285 | 1 | 0.712 | 1.07 | 1.21 |
| As6–S22 | 2.286 | 1 | 0.684 | 1.07 | 1.21 |
| As2–S19 | 2.300 | 1 | 0.689 | 1.08 | 1.22 |
| As8–S15 | 2.300 | 1 | 0.687 | 1.08 | 1.22 |
| As1–S35 | 2.304 | 1 | 0.684 | 1.08 | 1.22 |
| As8–S28 | 2.304 | 1 | 0.683 | 1.08 | 1.22 |
| As1–S9 | 2.310 | 1 | 0.677 | 1.09 | 1.22 |
| As2–S10 | 2.312 | 1 | 0.678 | 1.09 | 1.23 |
| As11–S32 | 2.313 | 1 | 0.673 | 1.09 | 1.23 |
| As3–S36 | 2.317 | 1 | 0.669 | 1.09 | 1.23 |
| As10–S34 | 2.323 | 1 | 0.662 | 1.09 | 1.23 |
| As9–S33 | 2.325 | 1 | 0.656 | 1.09 | 1.23 |
| As10–S7 | 2.325 | 1 | 0.659 | 1.09 | 1.23 |
| As3–S8 | 2.326 | 1 | 0.660 | 1.09 | 1.23 |
| As12–S4 | 2.328 | 1 | 0.651 | 1.09 | 1.23 |
| As5–S11 | 2.335 | 1 | 0.643 | 1.10 | 1.24 |
| As7–S20 | 2.335 | 1 | 0.643 | 1.10 | 1.24 |
| As9–S23 | 2.335 | 1 | 0.642 | 1.10 | 1.24 |
| As12–S27 | 2.339 | 1 | 0.637 | 1.10 | 1.24 |
| As5–S21 | 2.341 | 1 | 0.638 | 1.10 | 1.24 |
| As4–S16 | 2.351 | 1 | 0.629 | 1.10 | 1.25 |
| As6–S31 | 2.371 | 1 | 0.599 | 1.11 | 1.26 |
| Hg2–S24 | 2.435 | 1 | 0.571 | 1.24 | 1.19 |
| Hg2–S17 | 2.488 | 1 | 0.516 | 1.24 | 1.24 |
| Hg1–S29 | 2.512 | 1 | 0.490 | 1.26 | 1.26 |
| Hg2–S22 | 2.513 | 1 | 0.493 | 1.26 | 1.26 |
| Hg1–S5 | 2.558 | 1 | 0.450 | 1.28 | 1.28 |
| Hg1–S2 | 2.560 | 1 | 0.450 | 1.28 | 1.28 |
| Ag1–S13 | 2.525 | 1 | 0.407 | 1.24 | 1.29 |
| Ag2–S18 | 2.547 | 1 | 0.384 | 1.25 | 1.30 |
| Ag2–S30 | 2.566 | 1 | 0.377 | 1.26 | 1.31 |
| Ag1–S6 | 2.596 | 1 | 0.362 | 1.27 | 1.32 |
| Ag1–S1 | 2.650 | 1 | 0.323 | 1.27 | 1.38 |
| Ag2–S22 | 2.671 | 1 | 0.292 | 1.31 | 1.36 |
| Ag2–S13 | 2.747 | 1 | 0.260 | 1.32 | 1.43 |
| K1–S6 | 2.990 | 1 | 0.111 | 1.41 | 1.58 |
| K3–S24 | 3.143 | 1 | 0.093 | 1.45 | 1.70 |
| K1–S25 | 3.165 | 1 | 0.093 | 1.46 | 1.71 |
| K4–S24 | 3.168 | 1 | 0.089 | 1.46 | 1.71 |
| K3–S26 | 3.184 | 1 | 0.072 | 1.50 | 1.69 |
| K3–S5 | 3.186 | 1 | 0.090 | 1.47 | 1.72 |
| K1–S27 | 3.188 | 1 | 0.086 | 1.47 | 1.72 |
| K2–S30 | 3.195 | 1 | 0.084 | 1.47 | 1.73 |
| K4–S26 | 3.203 | 1 | 0.086 | 1.47 | 1.73 |
| K1–S1 | 3.208 | 1 | 0.086 | 1.48 | 1.73 |
| K1–S4 | 3.208 | 1 | 0.082 | 1.48 | 1.73 |
| K4–S23 | 3.230 | 1 | 0.071 | 1.52 | 1.71 |
| K1–S16 | 3.246 | 1 | 0.075 | 1.49 | 1.75 |
| K2–S34 | 3.269 | 1 | 0.066 | 1.50 | 1.77 |
| K4–S14 | 3.295 | 1 | 0.071 | 1.52 | 1.78 |
| K4–S32 | 3.311 | 1 | 0.056 | 1.56 | 1.75 |
| K2–S25 | 3.313 | 1 | 0.068 | 1.52 | 1.79 |
| K2–S4 | 3.327 | 1 | 0.057 | 1.53 | 1.80 |
| K4–S29 | 3.336 | 1 | 0.060 | 1.53 | 1.80 |
| K2–S1 | 3.379 | 1 | 0.060 | 1.55 | 1.82 |
| K2–S7 | 3.392 | 1 | 0.053 | 1.56 | 1.83 |
| K3–S32 | 3.434 | 1 | 0.049 | 1.58 | 1.85 |
| K4–S33 | 3.458 | 1 | 0.040 | 1.63 | 1.83 |
| K3–S29 | 3.504 | 1 | 0.047 | 1.58 | 1.93 |
| K3–S9 | 3.521 | 1 | 0.037 | 1.62 | 1.90 |
| K3–S29 | 3.538 | 1 | 0.045 | 1.59 | 1.95 |
| K2–S27 | 3.571 | 1 | 0.033 | 1.68 | 1.89 |
| K3–S8 | 3.694 | 1 | 0.029 | 1.70 | 1.99 |
| K3–S36 | 3.734 | 1 | 0.028 | 1.68 | 2.05 |
| Rb4–S22 | 3.268 | 1 | 0.089 | 1.57 | 1.70 |
| Rb2–S18 | 3.299 | 1 | 0.083 | 1.58 | 1.72 |
| Rb3–S11 | 3.300 | 1 | 0.085 | 1.58 | 1.72 |
| Rb4–S25 | 3.348 | 1 | 0.074 | 1.64 | 1.71 |
| Rb3–S17 | 3.352 | 1 | 0.069 | 1.64 | 1.71 |
| Rb2–S19 | 3.359 | 1 | 0.070 | 1.65 | 1.71 |
| Rb1–S20 | 3.376 | 1 | 0.070 | 1.62 | 1.76 |
| Rb2–S13 | 3.392 | 1 | 0.075 | 1.63 | 1.76 |
| Rb4–S34 | 3.401 | 1 | 0.068 | 1.63 | 1.77 |
| Rb4–S15 | 3.421 | 1 | 0.062 | 1.68 | 1.74 |
| Rb3–S26 | 3.424 | 1 | 0.074 | 1.64 | 1.78 |
| Rb1–S12 | 3.439 | 1 | 0.056 | 1.69 | 1.75 |
| Rb2–S16 | 3.442 | 1 | 0.064 | 1.65 | 1.79 |
| Rb1–S11 | 3.489 | 1 | 0.058 | 1.67 | 1.81 |
| Rb3–S14 | 3.489 | 1 | 0.065 | 1.67 | 1.81 |
| Rb4–S18 | 3.489 | 1 | 0.065 | 1.67 | 1.81 |
| Rb3–S23 | 3.494 | 1 | 0.060 | 1.68 | 1.82 |
| Rb1–S5 | 3.529 | 1 | 0.050 | 1.69 | 1.84 |
| Rb3–S24 | 3.538 | 1 | 0.050 | 1.73 | 1.80 |
| Rb2–S1 | 3.556 | 1 | 0.057 | 1.71 | 1.85 |
| Rb4–S30 | 3.573 | 1 | 0.053 | 1.72 | 1.86 |
| Rb4–S30 | 3.579 | 1 | 0.054 | 1.68 | 1.90 |
| Rb3–S33 | 3.584 | 1 | 0.051 | 1.72 | 1.86 |
| Rb1–S14 | 3.590 | 1 | 0.052 | 1.69 | 1.90 |
| Rb1–S21 | 3.599 | 1 | 0.047 | 1.73 | 1.87 |
| Rb4–S28 | 3.617 | 1 | 0.043 | 1.74 | 1.88 |
| Rb2–S28 | 3.626 | 1 | 0.044 | 1.74 | 1.89 |
| Rb4–S31 | 3.698 | 1 | 0.037 | 1.78 | 1.92 |
| Rb1–S2 | 3.755 | 1 | 0.036 | 1.80 | 1.95 |
| Rb1–S2 | 3.840 | 1 | 0.033 | 1.80 | 2.04 |
| Rb1–S35 | 3.843 | 1 | 0.029 | 1.84 | 2.00 |
| Rb1–S17 | 3.883 | 1 | 0.026 | 1.86 | 2.02 |
| K1–Ag1 | 3.447 | 1 | 0.052 | 1.59 | 1.86 |
| Rb3–Hg2 | 3.655 | 1 | 0.051 | 1.72 | 1.94 |
| K4–As12 | 3.574 | 1 | 0.044 | 1.61 | 1.97 |
| K1–As12 | 3.724 | 1 | 0.049 | 1.64 | 2.09 |
| K2–As9 | 3.783 | 1 | 0.029 | 1.70 | 2.08 |
| K2–As10 | 3.786 | 1 | 0.043 | 1.67 | 2.12 |
| K4–As11 | 3.844 | 1 | 0.041 | 1.65 | 2.19 |
| K3–Hg1 | 3.746 | 1 | 0.036 | 1.69 | 2.06 |
| Rb2–Ag1 | 3.500 | 1 | 0.054 | 1.71 | 1.79 |
| Rb4–Ag2 | 3.834 | 1 | 0.035 | 1.84 | 1.99 |
| Rb2–Ag1 | 4.125 | 1 | 0.026 | 1.94 | 2.19 |
| Rb4–Ag2 | 4.204 | 1 | 0.027 | 1.93 | 2.27 |
| Rb1–As5 | 4.106 | 1 | 0.032 | 1.85 | 2.26 |
| K4–Rb3 | 4.125 | 1 | 0.013 | 1.98 | 2.15 |
| K4–Rb3 | 4.377 | 1 | 0.012 | 2.10 | 2.28 |
| K1–K2 | 4.069 | 1 | 0.012 | 2.03 | 2.03 |
| K1–K2 | 4.366 | 1 | 0.013 | 2.23 | 2.14 |

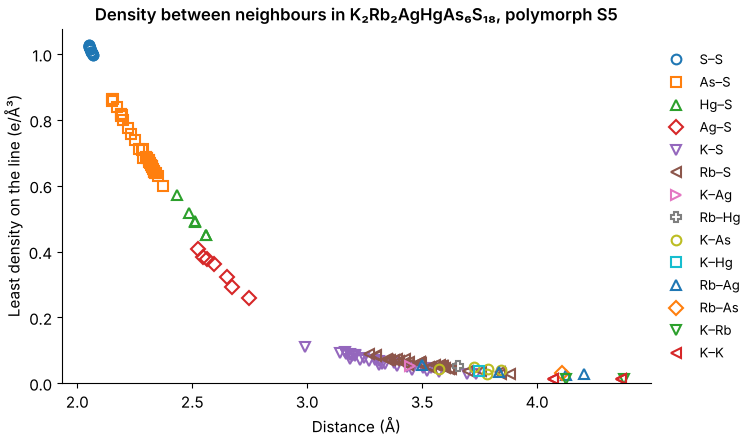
The least electron density on the straight line between each pair of neighbours, against their distance.

This is the density in e/Å³ along the densest contact of each pair of elements, against the share of the way from the first atom to the second.

| Share | S–S, 2.05 Å | As–S, 2.15 Å | Hg–S, 2.44 Å | Ag–S, 2.52 Å | K–S, 2.99 Å | Rb–S, 3.27 Å | K–Ag, 3.45 Å | Rb–Hg, 3.65 Å | K–As, 3.72 Å | K–Hg, 3.75 Å | Rb–Ag, 3.50 Å | Rb–As, 4.11 Å | K–Rb, 4.12 Å | K–K, 4.37 Å |
| --- | --- | --- | --- | --- | --- | --- | --- | --- | --- | --- | --- | --- | --- | --- |
| 0.15 | 15.3 | 39.6 | 34.3 | 18.4 | 4.3 | 5.24 | 3.67 | 3.62 | 3.25 | 3.23 | 4.12 | 2.71 | 2.66 | 2.3 |
| 0.20 | 3.92 | 12.7 | 14.4 | 10.9 | 2.85 | 2.37 | 1.99 | 1.82 | 1.54 | 1.52 | 2.03 | 1.29 | 1.05 | 0.826 |
| 0.25 | 1.73 | 4.23 | 6.94 | 5.21 | 1.53 | 1.32 | 0.875 | 0.895 | 0.609 | 0.596 | 1.05 | 0.543 | 0.361 | 0.262 |
| 0.30 | 1.34 | 1.83 | 3.26 | 2.33 | 0.732 | 0.668 | 0.359 | 0.401 | 0.231 | 0.223 | 0.497 | 0.211 | 0.121 | 0.0843 |
| 0.35 | 1.21 | 1.14 | 1.62 | 1.1 | 0.343 | 0.322 | 0.15 | 0.176 | 0.0966 | 0.0887 | 0.226 | 0.0844 | 0.044 | 0.032 |
| 0.40 | 1.11 | 0.928 | 0.927 | 0.613 | 0.174 | 0.162 | 0.0743 | 0.0837 | 0.0555 | 0.0451 | 0.108 | 0.0418 | 0.0205 | 0.0175 |
| 0.45 | 1.05 | 0.864 | 0.651 | 0.436 | 0.116 | 0.0989 | 0.0529 | 0.0533 | 0.0498 | 0.0362 | 0.0628 | 0.0322 | 0.0139 | 0.0135 |
| 0.50 | 1.03 | 0.867 | 0.572 | 0.41 | 0.117 | 0.0905 | 0.0564 | 0.0536 | 0.06 | 0.043 | 0.0546 | 0.0367 | 0.0134 | 0.0125 |
| 0.55 | 1.05 | 0.912 | 0.607 | 0.472 | 0.162 | 0.121 | 0.0779 | 0.0757 | 0.0819 | 0.0634 | 0.07 | 0.0511 | 0.018 | 0.0129 |
| 0.60 | 1.1 | 1 | 0.72 | 0.605 | 0.254 | 0.193 | 0.127 | 0.129 | 0.119 | 0.107 | 0.116 | 0.0773 | 0.0334 | 0.0164 |
| 0.65 | 1.2 | 1.12 | 0.892 | 0.804 | 0.41 | 0.326 | 0.235 | 0.24 | 0.18 | 0.2 | 0.22 | 0.123 | 0.0794 | 0.0306 |
| 0.70 | 1.32 | 1.25 | 1.1 | 1.05 | 0.646 | 0.548 | 0.505 | 0.5 | 0.283 | 0.424 | 0.477 | 0.202 | 0.206 | 0.0828 |
| 0.75 | 1.71 | 1.53 | 1.33 | 1.31 | 0.948 | 0.869 | 1.28 | 1.19 | 0.458 | 1.04 | 1.2 | 0.348 | 0.536 | 0.26 |
| 0.80 | 3.91 | 3.11 | 1.98 | 1.82 | 1.28 | 1.24 | 3.64 | 3.3 | 0.912 | 2.96 | 3.43 | 0.648 | 1.28 | 0.823 |
| 0.85 | 15.3 | 12.3 | 6.79 | 5.68 | 2.56 | 1.95 | 10.2 | 9.87 | 3.43 | 9.18 | 9.73 | 2.08 | 2.69 | 2.3 |

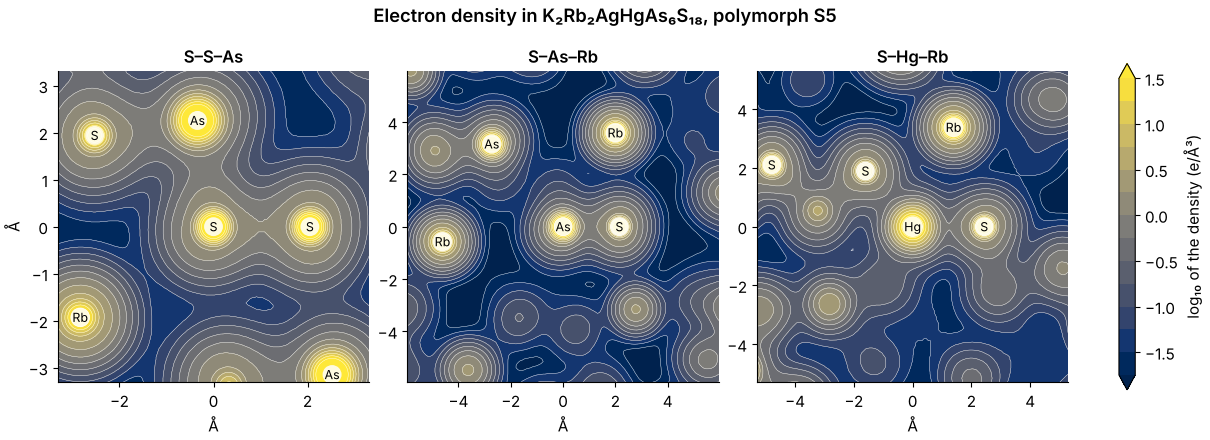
The density of all electrons in planes through S–S–As, S–As–Rb and S–Hg–Rb, with contours a quarter of a decade apart. Atoms within 0.35 Å of a plane are labelled.

The electron localisation function, ELF, is near 1 where electrons pair, 0.5 in a uniform gas, and near 0 between closed shells. It was found from the smooth valence orbitals on a grid of 42×90×90 points, so it is only qualitative near a nucleus, and means nothing inside the cores. These are its values along the same lines.

| Share | S–S | As–S | Hg–S | Ag–S | K–S | Rb–S | K–Ag | Rb–Hg | K–As | K–Hg | Rb–Ag | Rb–As | K–Rb | K–K |
| --- | --- | --- | --- | --- | --- | --- | --- | --- | --- | --- | --- | --- | --- | --- |
| 0.25 | 0.56 | 0.55 | 0.57 | 0.58 | 0.86 | 0.89 | 0.83 | 0.87 | 0.77 | 0.79 | 0.88 | 0.83 | 0.72 | 0.63 |
| 0.30 | 0.71 | 0.65 | 0.47 | 0.46 | 0.79 | 0.83 | 0.65 | 0.77 | 0.43 | 0.52 | 0.81 | 0.59 | 0.36 | 0.20 |
| 0.35 | 0.79 | 0.71 | 0.36 | 0.29 | 0.51 | 0.64 | 0.24 | 0.45 | 0.07 | 0.12 | 0.58 | 0.16 | 0.06 | 0.03 |
| 0.40 | 0.81 | 0.74 | 0.26 | 0.17 | 0.14 | 0.23 | 0.04 | 0.11 | 0.02 | 0.02 | 0.19 | 0.02 | 0.01 | 0.01 |
| 0.45 | 0.82 | 0.75 | 0.24 | 0.16 | 0.04 | 0.05 | 0.02 | 0.02 | 0.02 | 0.02 | 0.04 | 0.01 | 0.01 | 0.01 |
| 0.50 | 0.82 | 0.77 | 0.35 | 0.28 | 0.07 | 0.06 | 0.04 | 0.04 | 0.04 | 0.04 | 0.03 | 0.02 | 0.01 | 0.02 |
| 0.55 | 0.82 | 0.78 | 0.57 | 0.55 | 0.32 | 0.26 | 0.10 | 0.13 | 0.08 | 0.10 | 0.08 | 0.05 | 0.01 | 0.01 |
| 0.60 | 0.81 | 0.79 | 0.75 | 0.77 | 0.65 | 0.65 | 0.15 | 0.26 | 0.14 | 0.18 | 0.16 | 0.09 | 0.04 | 0.01 |
| 0.65 | 0.77 | 0.76 | 0.83 | 0.87 | 0.79 | 0.83 | 0.20 | 0.32 | 0.24 | 0.25 | 0.23 | 0.17 | 0.28 | 0.03 |
| 0.70 | 0.69 | 0.69 | 0.84 | 0.88 | 0.84 | 0.89 | 0.28 | 0.35 | 0.33 | 0.31 | 0.30 | 0.28 | 0.65 | 0.22 |
| 0.75 | 0.54 | 0.55 | 0.79 | 0.85 | 0.84 | 0.90 | 0.41 | 0.42 | 0.43 | 0.40 | 0.42 | 0.38 | 0.83 | 0.65 |

| Pair | Mean ELF where the density is least |
| --- | --- |
| S–S | 0.82 |
| As–S | 0.74 |
| Hg–S | 0.34 |
| Ag–S | 0.21 |
| K–S | 0.03 |
| Rb–S | 0.03 |
| K–Ag | 0.02 |
| Rb–Hg | 0.03 |
| K–As | 0.02 |
| K–Hg | 0.02 |
| Rb–Ag | 0.02 |
| Rb–As | 0.01 |
| K–Rb | 0.01 |
| K–K | 0.01 |

Its maxima above 0.6 that lie over 0.45 Å from every nucleus mark bonding pairs, lone pairs, or the closed outer shell of an anion or a cation. One this close to a heavy atom can lie inside its core. In a void with almost no density the function is unreliable. Those over 0.5 Å beyond the nearest atom's covalent radius aren't listed. This is the highest beside each site.

| Nearest site | ELF | Fractional position | Distance (Å) | Next nearest | Its distance (Å) |
| --- | --- | --- | --- | --- | --- |
| S35 | 0.95 | 0.119 0.967 0.867 | 0.87 | S27 | 2.42 |
| S34 | 0.95 | 0.119 0.689 0.378 | 0.85 | S36 | 2.44 |
| S7 | 0.95 | 0.762 0.756 0.389 | 0.81 | S8 | 2.38 |
| S3 | 0.95 | 0.595 0.144 0.044 | 0.89 | S11 | 2.40 |
| S16 | 0.95 | 0.000 0.156 0.111 | 0.85 | S21 | 2.49 |
| S27 | 0.95 | 0.238 0.833 0.989 | 0.91 | S35 | 2.43 |
| S21 | 0.95 | 0.810 0.200 0.956 | 0.90 | S16 | 2.41 |
| S11 | 0.95 | 0.476 0.267 0.922 | 0.86 | S3 | 2.41 |
| S28 | 0.95 | 0.262 0.367 0.156 | 0.85 | S33 | 2.48 |
| S33 | 0.95 | 0.143 0.500 0.033 | 0.81 | S28 | 2.37 |
| S12 | 0.95 | 0.333 0.167 0.544 | 0.85 | S10 | 2.37 |
| S15 | 0.95 | 0.762 0.489 0.178 | 0.85 | S23 | 2.46 |
| S19 | 0.95 | 0.929 0.178 0.411 | 0.81 | S20 | 2.46 |
| S9 | 0.95 | 0.643 0.833 0.844 | 0.81 | S4 | 2.40 |
| S10 | 0.95 | 0.429 0.044 0.433 | 0.84 | As3 | 2.36 |
| S32 | 0.95 | 0.238 0.622 0.644 | 0.87 | S31 | 2.40 |
| S31 | 0.95 | 0.190 0.556 0.478 | 0.88 | S32 | 2.52 |
| S8 | 0.95 | 0.643 0.878 0.500 | 0.78 | S7 | 2.42 |
| S36 | 0.95 | 0.167 0.767 0.533 | 0.84 | S34 | 2.42 |
| S23 | 0.95 | 0.810 0.567 0.011 | 0.91 | S15 | 2.45 |
| S4 | 0.95 | 0.548 0.778 0.011 | 0.89 | S9 | 2.40 |
| S20 | 0.94 | 0.905 0.156 0.611 | 0.87 | S19 | 2.45 |
| S5 | 0.94 | 0.238 0.011 0.611 | 0.86 | As3 | 2.63 |
| S24 | 0.93 | 0.571 0.622 0.700 | 0.81 | K3 | 2.37 |
| S29 | 0.93 | 0.762 0.767 0.733 | 0.80 | As11 | 2.60 |
| S2 | 0.93 | 0.786 0.089 0.733 | 0.89 | As1 | 2.62 |
| As9 | 0.93 | 0.405 0.656 0.089 | 1.25 | K2 | 2.55 |
| S17 | 0.93 | 0.571 0.289 0.700 | 0.89 | As7 | 2.70 |
| S13 | 0.93 | 0.786 0.278 0.267 | 0.85 | As8 | 2.50 |
| As1 | 0.93 | 0.714 0.022 0.956 | 1.27 | S21 | 2.92 |
| S22 | 0.93 | 0.833 0.511 0.444 | 0.92 | Rb4 | 2.64 |
| S6 | 0.92 | 0.881 0.944 0.311 | 0.85 | As2 | 2.56 |
| As12 | 0.92 | 0.976 0.689 0.944 | 1.22 | K4 | 2.38 |
| As5 | 0.92 | 0.071 0.322 0.033 | 1.27 | S33 | 2.86 |
| S1 | 0.92 | 0.452 0.956 0.200 | 0.85 | As4 | 2.59 |
| S25 | 0.92 | 0.976 0.667 0.167 | 0.91 | Rb4 | 2.56 |
| As8 | 0.92 | 0.643 0.322 0.044 | 1.25 | S3 | 2.78 |
| S30 | 0.92 | 0.619 0.600 0.267 | 0.84 | As10 | 2.59 |
| S26 | 0.92 | 0.381 0.689 0.878 | 0.86 | As9 | 2.51 |
| As4 | 0.92 | 0.333 0.011 0.978 | 1.29 | S27 | 2.92 |
| S14 | 0.92 | 0.071 0.311 0.778 | 0.93 | As5 | 2.64 |
| S18 | 0.92 | 0.214 0.300 0.389 | 0.89 | Rb2 | 2.52 |
| As6 | 0.92 | 0.071 0.367 0.611 | 1.28 | S20 | 2.99 |
| As10 | 0.91 | 0.500 0.644 0.500 | 1.28 | S31 | 2.77 |
| As11 | 0.91 | 0.833 0.667 0.522 | 1.25 | S7 | 2.82 |
| As3 | 0.90 | 0.262 0.944 0.389 | 1.27 | S6 | 2.84 |
| Rb3 | 0.90 | 0.595 0.367 0.833 | 0.76 | S11 | 2.96 |
| Rb2 | 0.90 | 0.071 0.256 0.267 | 0.75 | S13 | 2.84 |
| Rb4 | 0.90 | 0.952 0.589 0.311 | 0.76 | S25 | 3.09 |
| Rb1 | 0.90 | 0.095 0.144 0.756 | 0.77 | S20 | 3.06 |
| As2 | 0.90 | 0.833 0.989 0.511 | 0.90 | Hg1 | 2.44 |
| As7 | 0.89 | 0.619 0.289 0.467 | 0.93 | Ag2 | 2.63 |
| K1 | 0.88 | 0.762 0.911 0.167 | 0.70 | S1 | 2.87 |
| K3 | 0.88 | 0.405 0.767 0.667 | 0.68 | S5 | 2.96 |
| K2 | 0.88 | 0.381 0.744 0.178 | 0.66 | S30 | 2.81 |
| K4 | 0.88 | 0.048 0.567 0.811 | 0.68 | S32 | 2.69 |
| Ag1 | 0.62 | 0.667 0.089 0.256 | 0.53 | S6 | 2.10 |
| Ag2 | 0.62 | 0.548 0.400 0.333 | 0.54 | S13 | 2.21 |
| Hg2 | 0.61 | 0.643 0.467 0.578 | 0.47 | S22 | 2.06 |
| Hg1 | 0.61 | 0.976 0.922 0.644 | 0.49 | S5 | 2.07 |

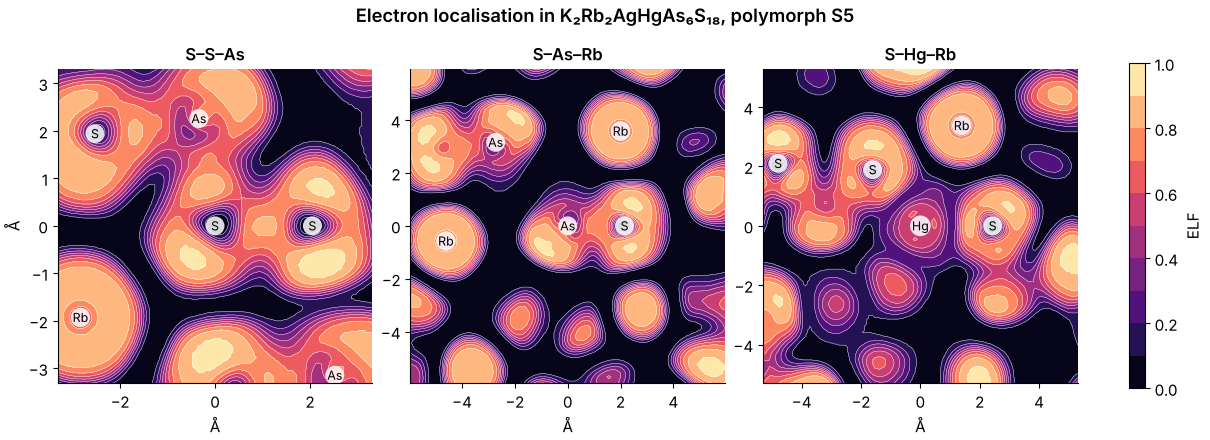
The electron localisation function of the valence electrons in planes through S–S–As, S–As–Rb and S–Hg–Rb. Atoms within 0.35 Å of a plane are labelled, and values inside their cores mean nothing. Any specks or ragged edges where the density is low are numerical noise.

VASP averages an electron's electrostatic energy in the smooth density over a small sphere round each nucleus. Between atoms of one element, a lower energy tends to bind the core electrons more tightly. It isn't a core level, which also feels exchange and correlation, and the true shape of the atom's own shells inside its sphere. So calculated core levels can split by more or less. These are VASP's values in eV, with the atoms in order of atomic number.

```
 average (electrostatic) potential at core
       1-141.5254       2-141.8233       3-142.7263       4-142.7041       5-141.6737
       6-141.1603       7-142.4344       8-142.5658       9-142.6227      10-142.5923
      11-142.5325      12-142.3289      13-141.6378      14-141.0159      15-142.5665
      16-142.6756      17-141.5181      18-140.9911      19-142.2793      20-142.1539
      21-142.5561      22-141.3047      23-142.6004      24-141.5852      25-141.1585
      26-141.0096      27-142.6647      28-142.5966      29-141.6676      30-141.1772
      31-142.4721      32-142.4362      33-142.5600      34-142.4028      35-142.7847
      36-142.3946      37 -83.4254      38 -83.6783      39 -83.3690      40 -83.4741
      41 -39.8930      42 -39.6523      43 -39.7641      44 -39.8476      45 -39.6559
      46 -39.3593      47 -39.5153      48 -39.8082      49 -39.7271      50 -39.5510
      51 -39.7026      52 -39.8291      53 -58.3228      54 -58.0796      55 -58.1885
      56 -57.8346      57 -96.0375      58 -95.6233      59 -98.1992      60 -97.9802
```

| Site | Energy at the core (eV) | Below the element's mean (eV) | Madelung potential of the Bader charges (V) | Of the nominal charges (V) |
| --- | --- | --- | --- | --- |
| K1 | -83.425 | -0.06 | -5.10 | -8.52 |
| K2 | -83.678 | +0.19 | -5.22 | -7.56 |
| K3 | -83.369 | -0.12 | -6.25 | -13.71 |
| K4 | -83.474 | -0.01 | -5.44 | -8.32 |
| Rb1 | -58.323 | +0.22 | -6.01 | -13.50 |
| Rb2 | -58.080 | -0.03 | -5.80 | -9.93 |
| Rb3 | -58.188 | +0.08 | -5.23 | -9.00 |
| Rb4 | -57.835 | -0.27 | -6.32 | -10.08 |
| Ag1 | -96.037 | +0.21 | -4.21 | -11.91 |
| Ag2 | -95.623 | -0.21 | -5.36 | -8.78 |
| Hg1 | -98.199 | +0.11 | -5.09 | -13.59 |
| Hg2 | -97.980 | -0.11 | -4.95 | -6.48 |
| As1 | -39.893 | +0.20 | -6.21 | -40.58 |
| As2 | -39.652 | -0.04 | -7.51 | -38.26 |
| As3 | -39.764 | +0.07 | -7.37 | -38.13 |
| As4 | -39.848 | +0.16 | -5.81 | -37.00 |
| As5 | -39.656 | -0.04 | -6.47 | -37.46 |
| As6 | -39.359 | -0.33 | -8.15 | -34.38 |
| As7 | -39.515 | -0.18 | -8.30 | -37.62 |
| As8 | -39.808 | +0.12 | -6.63 | -37.89 |
| As9 | -39.727 | +0.03 | -6.77 | -35.33 |
| As10 | -39.551 | -0.14 | -6.92 | -36.44 |
| As11 | -39.703 | +0.01 | -7.31 | -37.45 |
| As12 | -39.829 | +0.14 | -6.38 | -35.43 |
| S1 | -141.525 | -0.56 | +6.96 | +20.28 |
| S2 | -141.823 | -0.26 | +4.90 | +14.67 |
| S3 | -142.726 | +0.65 | +3.35 | +19.18 |
| S4 | -142.704 | +0.62 | +3.76 | +17.63 |
| S5 | -141.674 | -0.41 | +5.65 | +15.53 |
| S6 | -141.160 | -0.92 | +5.91 | +19.44 |
| S7 | -142.434 | +0.35 | +2.29 | +15.13 |
| S8 | -142.566 | +0.49 | +2.69 | +18.34 |
| S9 | -142.623 | +0.54 | +2.02 | +11.58 |
| S10 | -142.592 | +0.51 | +1.69 | +15.18 |
| S11 | -142.532 | +0.45 | +3.64 | +16.40 |
| S12 | -142.329 | +0.25 | +1.06 | +11.45 |
| S13 | -141.638 | -0.44 | +5.78 | +20.50 |
| S14 | -141.016 | -1.06 | +7.02 | +19.74 |
| S15 | -142.566 | +0.49 | +2.20 | +14.75 |
| S16 | -142.676 | +0.60 | +3.86 | +16.99 |
| S17 | -141.518 | -0.56 | +5.46 | +20.25 |
| S18 | -140.991 | -1.09 | +5.81 | +22.41 |
| S19 | -142.279 | +0.20 | +1.50 | +14.53 |
| S20 | -142.154 | +0.07 | +1.94 | +14.35 |
| S21 | -142.556 | +0.48 | +3.01 | +16.42 |
| S22 | -141.305 | -0.78 | +6.13 | +27.07 |
| S23 | -142.600 | +0.52 | +3.41 | +17.98 |
| S24 | -141.585 | -0.50 | +6.17 | +19.31 |
| S25 | -141.159 | -0.92 | +7.19 | +20.69 |
| S26 | -141.010 | -1.07 | +7.05 | +19.43 |
| S27 | -142.665 | +0.58 | +3.54 | +16.68 |
| S28 | -142.597 | +0.52 | +2.58 | +15.31 |
| S29 | -141.668 | -0.41 | +5.78 | +16.19 |
| S30 | -141.177 | -0.90 | +6.33 | +20.88 |
| S31 | -142.472 | +0.39 | +2.29 | +19.80 |
| S32 | -142.436 | +0.36 | +2.93 | +15.27 |
| S33 | -142.560 | +0.48 | +3.34 | +18.24 |
| S34 | -142.403 | +0.32 | +2.64 | +14.65 |
| S35 | -142.785 | +0.70 | +2.58 | +11.82 |
| S36 | -142.395 | +0.31 | +2.61 | +17.20 |

The Madelung potentials are Ewald sums over point charges at the other nuclei. A higher one binds electrons more tightly, but it leaves out the atom's own charge and the shapes of its neighbours, so it need not follow small shifts. Their energy, E = ½ Σ qV, is -1.67 eV per atom with the Bader charges and -30.01 with the nominal ones.

## Thermal expansion and heat capacity of polymorph S5

The phonons here are calculated in the learned interatomic potential that was used for the structure search.

A harmonic crystal doesn't expand. A real one does because its frequencies change with strain, so that straining it can lower the phonons' free energy at the cost of some elastic energy. Two routes are taken. The first expands to first order about the static structure, which gives every direction. The second finds the least of the free energy over several volumes, which also gives the bulk modulus against temperature, but it keeps the static shape of the cell at each volume. Neither includes the change of frequency that the phonons' own amplitudes bring.

### Polymorph S5

The structure (P1, 60 atoms) was taken from DFT and relaxed again in the learned potential, since phonons need a structure at rest in the forces that are used. Its volume went from 26.326 to 25.991 Å³ per atom, a change of −1.3%, and the furthest that an atom moved within the cell was 0.111 Å. The conventional cell is then a = 6.975, b = 15.112 and c = 14.970 Å, with α = 86.1°, β = 82.1° and γ = 89.8°.

The force constants come from moving each of the 60 atoms of the primitive cell by ±0.02 Å along three axes, in a supercell of 1800 atoms whose shortest repeat is 36.5 Å. On a mesh of 10×6×4 wave vectors, which avoids Γ, the frequencies reach 15.30 THz and average 5.72 THz. The lowest is 0.14 THz, so none is imaginary.

The mesh's modes are spread as follows, per atom of the crystal. Each mode is divided among the elements by their shares of its kinetic energy.

| Frequency (THz) | All | S | K | As | Rb | Ag | Hg |
| --- | --- | --- | --- | --- | --- | --- | --- |
| 0.00 to 0.51 | 0.0236 | 0.0094 | 0.0014 | 0.0056 | 0.0024 | 0.0022 | 0.0026 |
| 0.51 to 1.02 | 0.1611 | 0.0477 | 0.0076 | 0.0297 | 0.0212 | 0.0204 | 0.0344 |
| 1.02 to 1.53 | 0.2275 | 0.0699 | 0.0112 | 0.0538 | 0.0480 | 0.0222 | 0.0224 |
| 1.53 to 2.04 | 0.2369 | 0.0752 | 0.0260 | 0.0595 | 0.0409 | 0.0189 | 0.0165 |
| 2.04 to 2.55 | 0.2347 | 0.0874 | 0.0300 | 0.0513 | 0.0448 | 0.0140 | 0.0073 |
| 2.55 to 3.06 | 0.2275 | 0.0962 | 0.0281 | 0.0571 | 0.0318 | 0.0088 | 0.0054 |
| 3.06 to 3.57 | 0.1860 | 0.0958 | 0.0212 | 0.0589 | 0.0044 | 0.0032 | 0.0025 |
| 3.57 to 4.08 | 0.1794 | 0.0977 | 0.0300 | 0.0458 | 0.0031 | 0.0018 | 0.0010 |
| 4.08 to 4.59 | 0.1475 | 0.1043 | 0.0177 | 0.0214 | 0.0015 | 0.0015 | 0.0011 |
| 4.59 to 5.10 | 0.0924 | 0.0699 | 0.0107 | 0.0101 | 0.0006 | 0.0008 | 0.0002 |
| 5.10 to 5.61 | 0.1167 | 0.0991 | 0.0067 | 0.0096 | 0.0004 | 0.0005 | 0.0004 |
| 5.61 to 6.12 | 0.0908 | 0.0764 | 0.0038 | 0.0090 | 0.0002 | 0.0013 | 0.0002 |
| 6.12 to 6.63 | 0.1421 | 0.1157 | 0.0045 | 0.0185 | 0.0004 | 0.0027 | 0.0004 |
| 6.63 to 7.14 | 0.0171 | 0.0135 | 0.0002 | 0.0033 | 0.0001 | 0.0000 | 0.0000 |
| 7.14 to 7.65 | 0.0667 | 0.0588 | 0.0004 | 0.0037 | 0.0000 | 0.0017 | 0.0021 |
| 7.65 to 8.16 | 0.0167 | 0.0153 | 0.0001 | 0.0006 | 0.0000 | 0.0000 | 0.0007 |
| 8.16 to 8.67 | 0.0167 | 0.0148 | 0.0000 | 0.0006 | 0.0000 | 0.0000 | 0.0012 |
| 8.67 to 9.18 | 0.0167 | 0.0156 | 0.0000 | 0.0003 | 0.0000 | 0.0000 | 0.0007 |
| 9.18 to 9.69 | 0.0058 | 0.0043 | 0.0000 | 0.0015 | 0.0000 | 0.0000 | 0.0000 |
| 9.69 to 10.20 | 0.0942 | 0.0701 | 0.0001 | 0.0232 | 0.0000 | 0.0000 | 0.0008 |
| 10.20 to 10.71 | 0.1300 | 0.0946 | 0.0000 | 0.0353 | 0.0000 | 0.0000 | 0.0000 |
| 10.71 to 11.22 | 0.1426 | 0.1068 | 0.0000 | 0.0357 | 0.0000 | 0.0000 | 0.0001 |
| 11.22 to 11.73 | 0.0607 | 0.0455 | 0.0000 | 0.0151 | 0.0000 | 0.0000 | 0.0000 |
| 11.73 to 12.24 | 0.0500 | 0.0366 | 0.0000 | 0.0134 | 0.0000 | 0.0000 | 0.0000 |
| 12.24 to 12.75 | 0.0667 | 0.0479 | 0.0000 | 0.0187 | 0.0000 | 0.0000 | 0.0000 |
| 12.75 to 13.26 | 0.0500 | 0.0365 | 0.0001 | 0.0135 | 0.0000 | 0.0000 | 0.0000 |
| 13.26 to 13.77 | 0.0167 | 0.0122 | 0.0000 | 0.0045 | 0.0000 | 0.0000 | 0.0000 |
| 14.28 to 14.79 | 0.0667 | 0.0665 | 0.0000 | 0.0001 | 0.0000 | 0.0000 | 0.0000 |
| 14.79 to 15.30 | 0.1167 | 0.1163 | 0.0000 | 0.0004 | 0.0000 | 0.0000 | 0.0000 |

#### Heat capacity and entropy

With x = hν/kT, a mode adds k·x²eˣ/(eˣ − 1)² to the heat capacity, k[x/(eˣ − 1) − ln(1 − e⁻ˣ)] to the entropy, and hν/2 + kT ln(1 − e⁻ˣ) to the free energy. These are averaged over the mesh, and given per atom. The mean square frequency is 50.92 THz², which corresponds to a Debye temperature of (h/k)·√(5⟨ν²⟩/3) = 442 K.

| T (K) | Free energy (meV) | Energy (meV) | Entropy (k) | Cv (k) | Cv (J/(g K)) |
| --- | --- | --- | --- | --- | --- |
| 0 | 35.46 | 35.46 | 0.0000 | 0.0000 | 0.0000 |
| 30 | 35.12 | 36.11 | 0.3809 | 0.6427 | 0.1012 |
| 40 | 34.70 | 36.77 | 0.6012 | 0.8951 | 0.1409 |
| 50 | 34.08 | 37.64 | 0.8248 | 1.1105 | 0.1748 |
| 75 | 31.72 | 40.50 | 1.3575 | 1.5196 | 0.2393 |
| 100 | 28.27 | 44.11 | 1.8371 | 1.8151 | 0.2858 |
| 125 | 23.84 | 48.27 | 2.2677 | 2.0428 | 0.3216 |
| 150 | 18.53 | 52.87 | 2.6565 | 2.2209 | 0.3497 |
| 200 | 5.59 | 63.02 | 3.3323 | 2.4692 | 0.3888 |
| 250 | −10.03 | 74.02 | 3.9012 | 2.6230 | 0.4130 |
| 300 | −27.91 | 85.54 | 4.3888 | 2.7215 | 0.4285 |
| 350 | −47.76 | 97.42 | 4.8135 | 2.7872 | 0.4389 |
| 400 | −69.32 | 109.53 | 5.1889 | 2.8327 | 0.4460 |
| 450 | −92.42 | 121.81 | 5.5245 | 2.8654 | 0.4512 |
| 500 | −116.88 | 134.21 | 5.8277 | 2.8895 | 0.4550 |
| 600 | −169.45 | 159.26 | 6.3576 | 2.9219 | 0.4601 |
| 700 | −226.23 | 184.54 | 6.8097 | 2.9420 | 0.4632 |
| 800 | −286.65 | 209.95 | 7.2034 | 2.9553 | 0.4653 |
| 900 | −350.25 | 235.46 | 7.5521 | 2.9645 | 0.4668 |
| 1000 | −416.70 | 261.03 | 7.8648 | 2.9711 | 0.4678 |

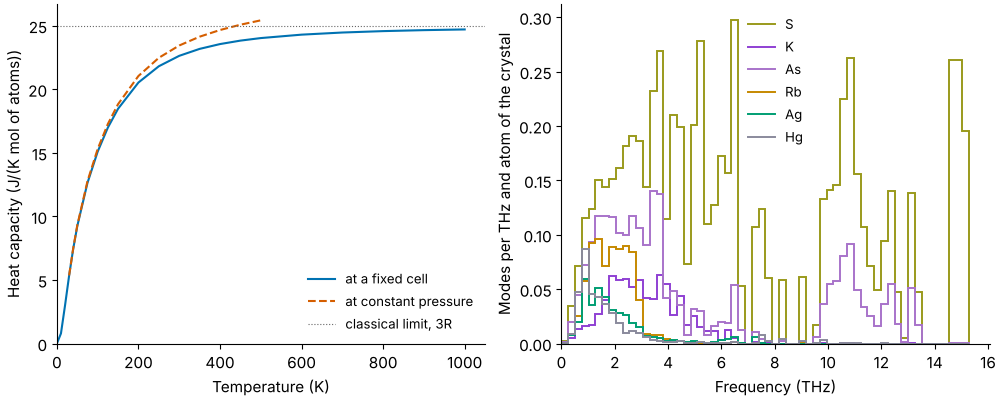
The lattice's heat capacity in S5 (left), and the density of the phonons from which it comes, divided among the elements by their shares of each mode's kinetic energy (right). The curve at constant pressure ends before the strain from warming passes 1.7% in the mean or 3% in one direction.

#### Stiffness

The cell was strained by ±0.6% in each of the six Voigt directions, with shears as engineering strains, and its atoms were relaxed each time. x, y and z are the Cartesian axes in which the conventional cell's unit vectors are a = (−1.000, 0.001, 0.000), b = (−0.002, −0.068, −0.998), c = (−0.138, −0.990, 0.000). Stresses are in GPa, and positive in tension.

| Strain | xx | yy | zz | yz | xz | xy | Energy (meV/atom) | Largest shift (Å) |
| --- | --- | --- | --- | --- | --- | --- | --- | --- |
| +xx | 0.163 | 0.060 | 0.055 | −0.001 | 0.005 | −0.015 | 0.082 | 0.019 |
| −xx | −0.177 | −0.065 | −0.059 | 0.001 | −0.006 | 0.017 | 0.086 | 0.021 |
| +yy | 0.060 | 0.158 | 0.071 | 0.020 | −0.002 | 0.030 | 0.078 | 0.046 |
| −yy | −0.065 | −0.171 | −0.077 | −0.020 | 0.001 | −0.032 | 0.083 | 0.045 |
| +zz | 0.056 | 0.070 | 0.120 | 0.008 | 0.003 | −0.002 | 0.061 | 0.044 |
| −zz | −0.058 | −0.077 | −0.133 | −0.004 | −0.004 | 0.006 | 0.064 | 0.027 |
| +yz | −0.001 | 0.020 | 0.004 | 0.056 | 0.001 | 0.004 | 0.028 | 0.021 |
| −yz | 0.001 | −0.022 | −0.007 | −0.056 | −0.002 | −0.002 | 0.028 | 0.021 |
| +xz | 0.005 | −0.002 | 0.003 | 0.001 | 0.035 | 0.004 | 0.017 | 0.034 |
| −xz | −0.006 | 0.001 | −0.004 | −0.001 | −0.035 | −0.004 | 0.018 | 0.036 |
| +xy | −0.017 | 0.030 | −0.005 | 0.004 | 0.004 | 0.051 | 0.026 | 0.066 |
| −xy | 0.015 | −0.033 | 0.003 | −0.002 | −0.004 | −0.052 | 0.025 | 0.073 |

Each column of the stiffness is the difference between two such stresses over 0.012. So C₁₁ = (0.163 − (−0.177))/0.012 = 28.4 GPa. Making the matrix symmetric and giving it the relaxed structure's symmetry changes no entry by more than 0.1 GPa.

| C (GPa) | xx | yy | zz | yz | xz | xy |
| --- | --- | --- | --- | --- | --- | --- |
| xx | 28.4 | 10.4 | 9.6 | −0.2 | 0.9 | −2.7 |
| yy | 10.4 | 27.4 | 12.3 | 3.4 | −0.3 | 5.2 |
| zz | 9.6 | 12.3 | 21.0 | 1.0 | 0.6 | −0.7 |
| yz | −0.2 | 3.4 | 1.0 | 9.4 | 0.2 | 0.5 |
| xz | 0.9 | −0.3 | 0.6 | 0.2 | 5.8 | 0.7 |
| xy | −2.7 | 5.2 | −0.7 | 0.5 | 0.7 | 8.6 |

Its least eigenvalue is 4.3 GPa, so it resists every strain. Its inverse is the compliance S, and one over the sum of S's upper left nine entries is the static bulk modulus under even pressure, 15.2 GPa.

#### Grüneisen parameters

The force constants were calculated again in each of the twelve strained cells. A mode with eigenvector e and angular frequency ω then has γᵢ = −⟨e|∂D/∂εᵢ|e⟩/(2ω²) = −∂ln ω/∂εᵢ, where D is the dynamical matrix, and its volume parameter is the mean of γ along x, y and z. The optical modes at Γ are these. Modes within 0.005 THz share their mean. No separate long-range electric term is added to the phonons, so the splitting of longitudinal from transverse optical modes is missing at Γ and rough near it.

| Mode | THz | Mostly | γ xx | γ yy | γ zz | γ volume |
| --- | --- | --- | --- | --- | --- | --- |
| 4 | 0.55 | S 37% | 4.43 | 12.52 | 24.44 | 13.80 |
| 5 | 0.65 | S 45% | 3.65 | 1.73 | 4.14 | 3.18 |
| 6 | 0.71 | S 32% | 1.58 | 1.60 | 2.68 | 1.96 |
| 7 | 0.78 | Hg 31% | 0.88 | 2.38 | 0.60 | 1.29 |
| 8 | 0.82 | S 27% | 2.62 | 0.91 | 1.92 | 1.82 |
| 9 | 0.89 | S 28% | 1.14 | 1.63 | 1.57 | 1.44 |
| 10 | 0.91 | S 26% | 3.16 | 3.11 | 2.42 | 2.90 |
| 11 | 0.97 | S 26% | 2.39 | 2.83 | 2.24 | 2.49 |
| 12 | 0.99 | S 26% | 2.56 | 1.14 | 1.60 | 1.77 |
| 13 | 1.02 | S 32% | 3.11 | 1.52 | 2.57 | 2.40 |
| 14 | 1.08 | S 28% | 1.17 | 1.62 | 3.57 | 2.12 |
| 15 | 1.12 | S 34% | 2.84 | 3.46 | 4.13 | 3.48 |
| 16 | 1.13 | S 38% | 1.99 | 2.86 | 2.42 | 2.42 |
| 17 | 1.21 | S 35% | 1.97 | 3.02 | 1.80 | 2.27 |
| 18 | 1.23 | Rb 34% | 1.72 | 2.38 | 3.94 | 2.68 |
| 19 | 1.27 | As 28% | 2.14 | 2.22 | 1.79 | 2.05 |
| 20 | 1.32 | Rb 35% | 3.55 | 1.76 | 2.35 | 2.55 |
| 21 | 1.38 | S 27% | 2.17 | 1.71 | 1.89 | 1.92 |
| 22 | 1.41 | S 37% | 1.52 | 2.37 | 2.19 | 2.03 |
| 23 | 1.46 | S 26% | 1.21 | 1.13 | 2.12 | 1.49 |
| 24 | 1.48 | Rb 31% | 1.62 | 1.45 | 1.46 | 1.51 |
| 25 | 1.50 | S 37% | 2.59 | 1.31 | 1.91 | 1.94 |
| 26 | 1.52 | S 34% | 1.38 | 1.49 | 1.12 | 1.33 |
| 27 | 1.60 | S 27% | 1.76 | 2.01 | 1.84 | 1.87 |
| 28 | 1.65 | S 34% | 1.93 | 1.56 | 2.08 | 1.86 |
| 29 | 1.67 | S 32% | 2.09 | 1.43 | 1.60 | 1.71 |
| 30 | 1.68 | S 23% | 2.10 | 2.36 | 1.80 | 2.09 |
| 31 | 1.74 | S 31% | 1.51 | 1.46 | 1.74 | 1.57 |
| 32 | 1.78 | S 29% | 1.50 | 1.08 | 1.47 | 1.35 |
| 33 | 1.81 | S 33% | 1.87 | 1.91 | 2.66 | 2.15 |
| 34 | 1.82 | S 31% | 2.04 | 1.81 | 2.24 | 2.03 |
| 35 | 1.85 | S 33% | 1.68 | 1.24 | 2.27 | 1.73 |
| 36 | 1.87 | S 30% | 2.00 | 0.90 | 1.50 | 1.47 |
| 37 | 1.93 | S 36% | 1.57 | 1.47 | 2.19 | 1.74 |
| 38 | 1.99 | S 31% | 2.14 | 1.89 | 2.04 | 2.02 |
| 39 | 2.03 | S 35% | 1.24 | 1.72 | 1.49 | 1.48 |
| 40 | 2.05 | S 33% | 2.19 | 1.34 | 1.86 | 1.80 |
| 41 | 2.09 | S 33% | 1.68 | 1.74 | 1.41 | 1.61 |
| 42 | 2.17 | S 30% | 1.43 | 1.74 | 1.42 | 1.53 |
| 43 | 2.19 | S 34% | 1.40 | 1.68 | 1.74 | 1.61 |
| 44 | 2.23 | S 34% | 1.41 | 1.87 | 1.57 | 1.61 |
| 45 | 2.26 | S 47% | 1.52 | 2.28 | 2.25 | 2.02 |
| 46 | 2.28 | S 37% | 1.49 | 1.85 | 1.81 | 1.72 |
| 47 | 2.33 | K 33% | 1.34 | 3.02 | 1.67 | 2.01 |
| 48 | 2.35 | S 52% | 1.37 | 1.74 | 2.29 | 1.80 |
| 49 | 2.38 | S 41% | 2.08 | 1.80 | 1.96 | 1.94 |
| 50 | 2.43 | S 49% | 1.37 | 0.92 | 1.55 | 1.28 |
| 51 | 2.45 | S 39% | 1.23 | 2.01 | 2.37 | 1.87 |
| 52 | 2.47 | S 39% | 1.06 | 2.16 | 2.08 | 1.77 |
| 53 | 2.54 | S 40% | 1.73 | 2.53 | 2.92 | 2.40 |
| 54 | 2.58 | Rb 36% | 1.34 | 1.49 | 2.56 | 1.79 |
| 55 | 2.62 | S 39% | 1.17 | 1.22 | 1.67 | 1.35 |
| 56 | 2.64 | S 47% | 1.45 | 2.46 | 1.94 | 1.95 |
| 57 | 2.68 | S 44% | 1.78 | 1.82 | 2.28 | 1.96 |
| 58 | 2.69 | S 36% | 1.31 | 1.36 | 1.34 | 1.34 |
| 59 | 2.75 | S 51% | 1.34 | 1.61 | 1.65 | 1.53 |
| 60 | 2.79 | S 40% | 0.71 | 0.98 | 1.40 | 1.03 |
| 61 | 2.80 | S 36% | 1.47 | 1.13 | 2.04 | 1.55 |
| 62 | 2.85 | S 36% | 0.96 | 1.54 | 1.39 | 1.30 |
| 63 | 2.87 | S 42% | 1.25 | 1.58 | 1.55 | 1.46 |
| 64 | 2.90 | S 49% | 0.92 | 1.03 | 1.50 | 1.15 |
| 65 | 2.92 | S 59% | 1.05 | 0.85 | 1.24 | 1.05 |
| 66 | 2.99 | S 43% | 1.58 | 1.28 | 2.12 | 1.66 |
| 67 | 3.07 | S 43% | 0.82 | 0.99 | 1.03 | 0.95 |
| 68 | 3.09 | S 43% | 1.01 | 1.12 | 1.30 | 1.14 |
| 69 | 3.13 | S 49% | 0.76 | 0.79 | 0.95 | 0.83 |
| 70 | 3.23 | S 44% | 1.10 | 0.96 | 1.10 | 1.05 |
| 71 | 3.25 | S 45% | 1.00 | 1.09 | 0.84 | 0.98 |
| 72 | 3.29 | S 61% | 1.78 | 0.72 | 0.52 | 1.01 |
| 73 | 3.33 | S 61% | 0.88 | 1.14 | 1.09 | 1.04 |
| 74 | 3.41 | As 41% | 0.84 | 0.70 | 0.71 | 0.75 |
| 75 | 3.41 | S 54% | 1.03 | 0.78 | 0.45 | 0.75 |
| 76 | 3.44 | S 51% | 0.95 | 1.52 | 0.60 | 1.02 |
| 77 | 3.52 | S 68% | 1.37 | 0.66 | 0.42 | 0.82 |
| 78 | 3.55 | S 60% | 1.11 | 0.78 | 0.77 | 0.89 |
| 79 | 3.59 | S 69% | 1.08 | 0.60 | 0.53 | 0.74 |
| 80 | 3.60 | S 68% | 0.80 | 1.23 | 0.47 | 0.83 |
| 81 | 3.62 | S 46% | 0.97 | 0.80 | 0.51 | 0.76 |
| 82 | 3.67 | S 63% | 0.95 | 0.43 | 0.66 | 0.68 |
| 83 | 3.71 | S 65% | 0.72 | 1.30 | 1.60 | 1.21 |
| 84 | 3.73 | S 62% | 1.04 | 1.13 | 0.85 | 1.01 |
| 85 | 3.78 | S 42% | 0.75 | 0.95 | 1.18 | 0.96 |
| 86 | 3.78 | As 38% | 0.82 | 1.05 | 0.96 | 0.94 |
| 87 | 3.84 | As 39% | 0.93 | 1.25 | 1.19 | 1.12 |
| 88 | 3.95 | S 39% | 1.54 | 1.09 | 1.31 | 1.31 |
| 89 | 3.99 | S 74% | 0.94 | 0.88 | 0.73 | 0.85 |
| 90 | 4.12 | S 62% | 1.20 | 0.75 | 0.93 | 0.96 |
| 91 | 4.17 | S 77% | 0.42 | 1.18 | 1.48 | 1.02 |
| 92 | 4.24 | S 71% | 0.72 | 1.15 | 0.87 | 0.91 |
| 93 | 4.27 | S 75% | 0.90 | 0.69 | 0.76 | 0.78 |
| 94 | 4.31 | S 66% | 0.66 | 0.97 | 0.98 | 0.87 |
| 95 | 4.38 | S 60% | 0.90 | 1.22 | 0.96 | 1.02 |
| 96 | 4.43 | S 70% | 0.55 | 1.25 | 1.13 | 0.98 |
| 97 | 4.45 | S 75% | 1.08 | 1.17 | 0.80 | 1.02 |
| 98 | 4.51 | S 71% | 0.86 | 1.01 | 0.77 | 0.88 |
| 99 | 4.61 | S 73% | 0.99 | 1.20 | 1.05 | 1.08 |
| 100 | 4.88 | S 79% | 0.38 | 1.29 | 0.27 | 0.65 |
| 101 | 4.94 | S 75% | 0.64 | 0.72 | 0.34 | 0.57 |
| 102 | 4.98 | S 67% | 0.57 | 0.99 | 0.57 | 0.71 |
| 103 | 5.09 | S 79% | 0.66 | 0.36 | 0.33 | 0.45 |
| 104 | 5.12 | S 90% | 0.66 | 0.53 | 0.46 | 0.55 |
| 105 | 5.20 | S 82% | 0.80 | 1.20 | 0.98 | 1.00 |
| 106 | 5.23 | S 92% | 0.46 | 0.37 | 0.73 | 0.52 |
| 107 | 5.25 | S 86% | 0.59 | 0.57 | 0.85 | 0.67 |
| 108 | 5.34 | S 84% | 0.88 | 0.41 | 0.35 | 0.54 |
| 109 | 5.44 | S 78% | 1.00 | 0.36 | 0.31 | 0.56 |
| 110 | 5.51 | S 92% | 0.80 | 0.52 | 0.41 | 0.58 |
| 111 | 5.76 | S 83% | 0.54 | 0.85 | 0.45 | 0.61 |
| 112 | 5.79 | S 77% | 0.78 | 0.77 | 1.00 | 0.85 |
| 113 | 5.92 | S 85% | 0.68 | 0.91 | 0.51 | 0.70 |
| 114 | 5.95 | S 85% | 1.04 | 0.42 | 0.32 | 0.60 |
| 115 | 6.02 | S 90% | 0.61 | 0.82 | 0.53 | 0.65 |
| 116 | 6.15 | S 83% | 0.91 | 0.59 | 0.37 | 0.62 |
| 117 | 6.28 | S 74% | 0.84 | 0.66 | 0.47 | 0.66 |
| 118 | 6.33 | S 85% | 1.38 | 0.37 | 0.22 | 0.66 |
| 119 | 6.41 | S 85% | 0.54 | 0.37 | 0.21 | 0.38 |
| 120 | 6.46 | S 89% | 0.42 | 0.03 | 0.56 | 0.34 |
| 121 | 6.48 | S 80% | 0.57 | 0.47 | 0.07 | 0.37 |
| 122 | 6.54 | S 79% | 0.40 | 0.35 | 0.24 | 0.33 |
| 123 | 6.58 | S 81% | 0.44 | 0.34 | 0.34 | 0.38 |
| 124 | 6.61 | S 77% | 0.52 | 0.35 | 0.16 | 0.34 |
| 125 | 6.84 | S 79% | 0.29 | 0.30 | 0.03 | 0.21 |
| 126 | 7.17 | S 86% | 0.30 | 1.25 | 0.47 | 0.67 |
| 127 | 7.39 | S 86% | 0.36 | 1.42 | 0.00 | 0.59 |
| 128 | 7.48 | S 93% | 0.63 | 0.63 | 0.03 | 0.43 |
| 129 | 7.53 | S 88% | 0.03 | 0.22 | −1.07 | −0.28 |
| 130 | 7.86 | S 92% | 0.12 | 0.22 | −0.32 | 0.01 |
| 131 | 8.27 | S 89% | 0.45 | 0.22 | 0.16 | 0.28 |
| 132 | 9.03 | S 94% | 0.32 | 0.25 | 0.43 | 0.34 |
| 133 | 9.63 | S 73% | 0.36 | 0.17 | 0.11 | 0.21 |
| 134 | 9.79 | S 86% | 0.35 | 0.54 | 0.31 | 0.40 |
| 135 | 9.86 | S 70% | 0.33 | 0.07 | −0.13 | 0.09 |
| 136 | 10.00 | S 70% | 0.15 | 0.25 | −0.16 | 0.08 |
| 137 | 10.10 | S 71% | 0.29 | −0.01 | 0.12 | 0.13 |
| 138 | 10.13 | S 74% | 0.34 | 0.10 | −0.39 | 0.01 |
| 139 | 10.22 | S 71% | 0.49 | 0.08 | −0.05 | 0.17 |
| 140 | 10.25 | S 69% | 0.34 | 0.06 | −0.12 | 0.09 |
| 141 | 10.37 | S 73% | 0.36 | 0.00 | −0.08 | 0.09 |
| 142 | 10.40 | S 76% | 0.32 | 0.12 | 0.08 | 0.17 |
| 143 | 10.53 | S 73% | 0.27 | 0.00 | −0.06 | 0.07 |
| 144 | 10.54 | S 70% | 0.36 | 0.08 | −0.04 | 0.13 |
| 145 | 10.60 | S 71% | 0.22 | 0.03 | −0.05 | 0.07 |
| 146 | 10.68 | S 77% | 0.34 | 0.13 | 0.01 | 0.16 |
| 147 | 10.69 | S 69% | 0.38 | 0.16 | 0.03 | 0.19 |
| 148 | 10.75 | S 72% | 0.43 | 0.29 | 0.10 | 0.27 |
| 149 | 10.79 | S 75% | 0.42 | 0.00 | 0.03 | 0.15 |
| 150 | 10.83 | S 77% | 0.37 | −0.06 | −0.03 | 0.09 |
| 151 | 10.91 | S 78% | 0.32 | 0.02 | −0.07 | 0.09 |
| 152 | 10.94 | S 78% | 0.35 | 0.05 | −0.05 | 0.11 |
| 153 | 11.15 | S 77% | 0.18 | 0.17 | 0.06 | 0.13 |
| 154 | 11.19 | S 77% | 0.28 | 0.04 | 0.02 | 0.11 |
| 155 | 11.26 | S 77% | 0.39 | 0.17 | 0.09 | 0.22 |
| 156 | 11.36 | S 76% | 0.24 | 0.40 | 0.02 | 0.22 |
| 157 | 11.48 | S 76% | 0.24 | 0.13 | 0.00 | 0.12 |
| 158 | 11.58 | S 72% | 0.08 | 0.08 | 0.12 | 0.09 |
| 159 | 11.83 | S 75% | −0.05 | 0.28 | 0.17 | 0.13 |
| 160 | 12.02 | S 72% | −0.09 | 0.22 | 0.26 | 0.13 |
| 161 | 12.15 | S 72% | −0.16 | 0.00 | 0.27 | 0.04 |
| 162 | 12.28 | S 73% | 0.04 | 0.09 | 0.13 | 0.08 |
| 163 | 12.34 | S 72% | 0.02 | −0.07 | 0.11 | 0.02 |
| 164 | 12.43 | S 72% | −0.04 | 0.11 | 0.09 | 0.05 |
| 165 | 12.54 | S 72% | 0.05 | −0.09 | 0.16 | 0.04 |
| 166 | 13.05 | S 74% | −0.06 | 0.21 | 0.36 | 0.17 |
| 167 | 13.12 | S 73% | −0.08 | 0.15 | 0.26 | 0.11 |
| 168 | 13.16 | S 72% | −0.11 | 0.12 | 0.22 | 0.08 |
| 169 | 13.33 | S 73% | −0.07 | 0.20 | 0.25 | 0.13 |
| 170 | 14.56 | S 100% | 0.16 | 0.08 | 0.13 | 0.13 |
| 171 | 14.58 | S 100% | 0.17 | 0.10 | 0.01 | 0.09 |
| 172 | 14.60 | S 100% | 0.22 | 0.10 | 0.07 | 0.13 |
| 173 | 14.65 | S 100% | 0.11 | 0.18 | 0.18 | 0.16 |
| 174 | 14.82 | S 99% | 0.13 | 0.10 | 0.05 | 0.09 |
| 175 | 14.86 | S 100% | 0.19 | 0.29 | 0.17 | 0.22 |
| 176 | 14.97 | S 99% | 0.19 | 0.20 | 0.08 | 0.16 |
| 177 | 14.99 | S 100% | 0.18 | 0.14 | 0.20 | 0.18 |
| 178 | 15.08 | S 100% | 0.18 | 0.30 | 0.26 | 0.25 |
| 179 | 15.10 | S 100% | 0.18 | 0.27 | 0.28 | 0.24 |
| 180 | 15.29 | S 100% | 0.15 | 0.27 | 0.31 | 0.24 |

Over the whole mesh, with the branches numbered by frequency at each wave vector:

| Branch | Range (THz) | Mean γ | Its standard deviation | Heat capacity at 300 K (k) | Mostly |
| --- | --- | --- | --- | --- | --- |
| 1 | 0.14 to 0.51 | 7.85 | 4.62 | 1.000 | S 42% |
| 2 | 0.19 to 0.65 | 2.80 | 1.19 | 0.999 | S 34% |
| 3 | 0.29 to 0.73 | 3.31 | 1.32 | 0.999 | S 32% |
| 4 | 0.55 to 0.80 | 2.61 | 1.50 | 0.999 | S 30% |
| 5 | 0.63 to 0.83 | 2.50 | 0.69 | 0.999 | S 31% |
| 6 | 0.68 to 0.89 | 2.35 | 0.55 | 0.999 | S 29% |
| 7 | 0.72 to 0.90 | 2.35 | 0.60 | 0.999 | S 29% |
| 8 | 0.77 to 0.96 | 2.20 | 0.45 | 0.998 | S 28% |
| 9 | 0.83 to 1.01 | 2.28 | 0.43 | 0.998 | S 28% |
| 10 | 0.87 to 1.04 | 2.11 | 0.46 | 0.998 | S 28% |
| 11 | 0.93 to 1.08 | 2.23 | 0.35 | 0.998 | S 31% |
| 12 | 0.97 to 1.11 | 2.30 | 0.48 | 0.998 | S 29% |
| 13 | 1.01 to 1.14 | 2.18 | 0.34 | 0.998 | S 30% |
| 14 | 1.05 to 1.18 | 2.16 | 0.34 | 0.997 | S 31% |
| 15 | 1.09 to 1.21 | 2.36 | 0.36 | 0.997 | S 31% |
| 16 | 1.13 to 1.25 | 2.36 | 0.37 | 0.997 | S 30% |
| 17 | 1.20 to 1.29 | 2.40 | 0.37 | 0.997 | S 29% |
| 18 | 1.22 to 1.33 | 2.28 | 0.38 | 0.997 | S 31% |
| 19 | 1.27 to 1.36 | 2.05 | 0.25 | 0.996 | S 32% |
| 20 | 1.30 to 1.39 | 2.02 | 0.30 | 0.996 | S 31% |
| 21 | 1.33 to 1.42 | 2.02 | 0.22 | 0.996 | S 31% |
| 22 | 1.36 to 1.47 | 1.99 | 0.26 | 0.996 | S 31% |
| 23 | 1.40 to 1.50 | 1.96 | 0.26 | 0.996 | S 31% |
| 24 | 1.44 to 1.53 | 1.91 | 0.28 | 0.995 | S 31% |
| 25 | 1.48 to 1.57 | 1.86 | 0.24 | 0.995 | S 31% |
| 26 | 1.52 to 1.60 | 1.91 | 0.27 | 0.995 | S 32% |
| 27 | 1.56 to 1.64 | 1.84 | 0.20 | 0.995 | S 32% |
| 28 | 1.60 to 1.67 | 1.79 | 0.24 | 0.994 | S 32% |
| 29 | 1.64 to 1.71 | 1.84 | 0.21 | 0.994 | S 31% |
| 30 | 1.67 to 1.74 | 1.76 | 0.17 | 0.994 | S 31% |
| 31 | 1.70 to 1.78 | 1.78 | 0.16 | 0.994 | S 32% |
| 32 | 1.75 to 1.82 | 1.81 | 0.18 | 0.993 | S 31% |
| 33 | 1.79 to 1.84 | 1.75 | 0.24 | 0.993 | S 31% |
| 34 | 1.82 to 1.88 | 1.78 | 0.21 | 0.993 | S 31% |
| 35 | 1.84 to 1.90 | 1.84 | 0.18 | 0.993 | S 32% |
| 36 | 1.88 to 1.94 | 1.80 | 0.16 | 0.992 | S 31% |
| 37 | 1.91 to 1.99 | 1.70 | 0.13 | 0.992 | S 32% |
| 38 | 1.95 to 2.02 | 1.72 | 0.18 | 0.992 | S 31% |
| 39 | 2.00 to 2.05 | 1.68 | 0.15 | 0.991 | S 33% |
| 40 | 2.03 to 2.08 | 1.66 | 0.14 | 0.991 | S 35% |
| 41 | 2.06 to 2.13 | 1.69 | 0.15 | 0.991 | S 35% |
| 42 | 2.09 to 2.17 | 1.62 | 0.15 | 0.990 | S 35% |
| 43 | 2.15 to 2.21 | 1.71 | 0.22 | 0.990 | S 35% |
| 44 | 2.18 to 2.25 | 1.74 | 0.19 | 0.990 | S 36% |
| 45 | 2.21 to 2.28 | 1.74 | 0.16 | 0.989 | S 36% |
| 46 | 2.25 to 2.31 | 1.80 | 0.16 | 0.989 | S 36% |
| 47 | 2.28 to 2.36 | 1.74 | 0.18 | 0.989 | S 38% |
| 48 | 2.32 to 2.38 | 1.78 | 0.14 | 0.988 | S 39% |
| 49 | 2.34 to 2.42 | 1.78 | 0.14 | 0.988 | S 39% |
| 50 | 2.38 to 2.45 | 1.76 | 0.17 | 0.988 | S 40% |
| 51 | 2.41 to 2.48 | 1.81 | 0.16 | 0.987 | S 42% |
| 52 | 2.44 to 2.51 | 1.83 | 0.16 | 0.987 | S 37% |
| 53 | 2.50 to 2.56 | 1.85 | 0.16 | 0.987 | S 38% |
| 54 | 2.54 to 2.60 | 1.81 | 0.18 | 0.986 | S 40% |
| 55 | 2.57 to 2.66 | 1.76 | 0.16 | 0.986 | S 40% |
| 56 | 2.60 to 2.68 | 1.68 | 0.19 | 0.985 | S 40% |
| 57 | 2.64 to 2.70 | 1.60 | 0.16 | 0.985 | S 40% |
| 58 | 2.67 to 2.74 | 1.57 | 0.16 | 0.985 | S 41% |
| 59 | 2.70 to 2.76 | 1.46 | 0.13 | 0.984 | S 40% |
| 60 | 2.74 to 2.79 | 1.39 | 0.10 | 0.984 | S 39% |
| 61 | 2.77 to 2.84 | 1.36 | 0.11 | 0.983 | S 41% |
| 62 | 2.83 to 2.88 | 1.38 | 0.12 | 0.983 | S 43% |
| 63 | 2.86 to 2.91 | 1.26 | 0.09 | 0.982 | S 44% |
| 64 | 2.89 to 2.95 | 1.25 | 0.12 | 0.982 | S 45% |
| 65 | 2.92 to 2.99 | 1.15 | 0.14 | 0.982 | S 47% |
| 66 | 2.96 to 3.02 | 1.26 | 0.15 | 0.981 | S 46% |
| 67 | 3.02 to 3.09 | 1.11 | 0.12 | 0.980 | S 48% |
| 68 | 3.06 to 3.13 | 1.11 | 0.11 | 0.980 | S 48% |
| 69 | 3.11 to 3.18 | 1.12 | 0.13 | 0.979 | S 50% |
| 70 | 3.19 to 3.25 | 0.95 | 0.13 | 0.978 | S 48% |
| 71 | 3.24 to 3.31 | 0.86 | 0.12 | 0.977 | S 47% |
| 72 | 3.30 to 3.38 | 0.77 | 0.14 | 0.977 | S 49% |
| 73 | 3.31 to 3.41 | 0.84 | 0.13 | 0.976 | S 48% |
| 74 | 3.37 to 3.46 | 0.87 | 0.11 | 0.975 | S 51% |
| 75 | 3.42 to 3.49 | 0.87 | 0.11 | 0.975 | S 52% |
| 76 | 3.45 to 3.53 | 0.86 | 0.06 | 0.974 | S 56% |
| 77 | 3.49 to 3.56 | 0.87 | 0.08 | 0.974 | S 59% |
| 78 | 3.53 to 3.59 | 0.89 | 0.07 | 0.973 | S 62% |
| 79 | 3.56 to 3.63 | 0.91 | 0.09 | 0.973 | S 62% |
| 80 | 3.59 to 3.67 | 0.88 | 0.10 | 0.972 | S 59% |
| 81 | 3.62 to 3.71 | 0.80 | 0.08 | 0.972 | S 55% |
| 82 | 3.65 to 3.73 | 0.85 | 0.11 | 0.971 | S 56% |
| 83 | 3.70 to 3.80 | 0.98 | 0.15 | 0.971 | S 55% |
| 84 | 3.73 to 3.81 | 0.92 | 0.07 | 0.970 | S 54% |
| 85 | 3.76 to 3.83 | 0.91 | 0.09 | 0.970 | S 51% |
| 86 | 3.79 to 3.88 | 1.04 | 0.18 | 0.969 | S 46% |
| 87 | 3.83 to 3.92 | 1.20 | 0.07 | 0.969 | S 44% |
| 88 | 3.94 to 4.04 | 1.21 | 0.13 | 0.967 | S 52% |
| 89 | 3.99 to 4.10 | 0.89 | 0.06 | 0.966 | S 70% |
| 90 | 4.09 to 4.17 | 0.94 | 0.03 | 0.964 | S 69% |
| 91 | 4.17 to 4.24 | 1.01 | 0.05 | 0.963 | S 79% |
| 92 | 4.23 to 4.32 | 0.91 | 0.04 | 0.962 | S 68% |
| 93 | 4.27 to 4.35 | 0.81 | 0.06 | 0.961 | S 72% |
| 94 | 4.29 to 4.40 | 0.92 | 0.04 | 0.961 | S 71% |
| 95 | 4.37 to 4.44 | 0.95 | 0.05 | 0.960 | S 70% |
| 96 | 4.40 to 4.48 | 0.95 | 0.04 | 0.959 | S 67% |
| 97 | 4.44 to 4.52 | 0.98 | 0.05 | 0.958 | S 70% |
| 98 | 4.52 to 4.66 | 0.94 | 0.03 | 0.956 | S 73% |
| 99 | 4.58 to 4.76 | 0.96 | 0.05 | 0.955 | S 73% |
| 100 | 4.88 to 4.91 | 0.56 | 0.07 | 0.950 | S 77% |
| 101 | 4.91 to 4.94 | 0.64 | 0.07 | 0.950 | S 69% |
| 102 | 4.96 to 4.99 | 0.61 | 0.04 | 0.949 | S 75% |
| 103 | 5.03 to 5.10 | 0.39 | 0.07 | 0.947 | S 86% |
| 104 | 5.10 to 5.14 | 0.61 | 0.10 | 0.946 | S 85% |
| 105 | 5.12 to 5.20 | 0.80 | 0.12 | 0.945 | S 84% |
| 106 | 5.20 to 5.24 | 0.38 | 0.07 | 0.944 | S 94% |
| 107 | 5.23 to 5.29 | 0.81 | 0.06 | 0.943 | S 80% |
| 108 | 5.31 to 5.35 | 0.52 | 0.03 | 0.942 | S 83% |
| 109 | 5.38 to 5.48 | 0.53 | 0.03 | 0.940 | S 78% |
| 110 | 5.44 to 5.52 | 0.57 | 0.03 | 0.938 | S 91% |
| 111 | 5.72 to 5.78 | 0.61 | 0.04 | 0.932 | S 84% |
| 112 | 5.75 to 5.84 | 0.88 | 0.04 | 0.932 | S 78% |
| 113 | 5.82 to 5.93 | 0.56 | 0.06 | 0.930 | S 85% |
| 114 | 5.87 to 5.95 | 0.58 | 0.04 | 0.929 | S 84% |
| 115 | 5.95 to 6.03 | 0.62 | 0.04 | 0.927 | S 90% |
| 116 | 6.08 to 6.22 | 0.58 | 0.03 | 0.924 | S 84% |
| 117 | 6.20 to 6.30 | 0.65 | 0.02 | 0.921 | S 75% |
| 118 | 6.23 to 6.34 | 0.62 | 0.02 | 0.920 | S 85% |
| 119 | 6.35 to 6.43 | 0.39 | 0.03 | 0.917 | S 84% |
| 120 | 6.42 to 6.47 | 0.32 | 0.03 | 0.916 | S 82% |
| 121 | 6.46 to 6.49 | 0.32 | 0.02 | 0.915 | S 83% |
| 122 | 6.52 to 6.56 | 0.31 | 0.01 | 0.914 | S 80% |
| 123 | 6.53 to 6.60 | 0.32 | 0.03 | 0.913 | S 81% |
| 124 | 6.60 to 6.64 | 0.37 | 0.01 | 0.912 | S 80% |
| 125 | 6.84 to 6.87 | 0.20 | 0.01 | 0.905 | S 79% |
| 126 | 7.15 to 7.17 | 0.66 | 0.01 | 0.898 | S 86% |
| 127 | 7.38 to 7.40 | 0.59 | 0.01 | 0.891 | S 86% |
| 128 | 7.44 to 7.51 | 0.45 | 0.04 | 0.889 | S 93% |
| 129 | 7.53 to 7.56 | −0.30 | 0.04 | 0.887 | S 88% |
| 130 | 7.85 to 7.88 | 0.02 | 0.01 | 0.878 | S 92% |
| 131 | 8.27 to 8.33 | 0.27 | 0.01 | 0.865 | S 89% |
| 132 | 9.01 to 9.04 | 0.32 | 0.01 | 0.843 | S 93% |
| 133 | 9.63 to 9.75 | 0.26 | 0.04 | 0.821 | S 78% |
| 134 | 9.79 to 9.81 | 0.28 | 0.11 | 0.818 | S 79% |
| 135 | 9.81 to 9.87 | 0.15 | 0.07 | 0.817 | S 72% |
| 136 | 9.97 to 10.00 | 0.09 | 0.00 | 0.812 | S 71% |
| 137 | 10.03 to 10.11 | 0.06 | 0.04 | 0.809 | S 74% |
| 138 | 10.12 to 10.15 | 0.10 | 0.04 | 0.807 | S 72% |
| 139 | 10.22 to 10.23 | 0.17 | 0.01 | 0.804 | S 71% |
| 140 | 10.26 to 10.42 | 0.11 | 0.03 | 0.800 | S 70% |
| 141 | 10.37 to 10.44 | 0.17 | 0.04 | 0.798 | S 74% |
| 142 | 10.41 to 10.53 | 0.09 | 0.05 | 0.795 | S 74% |
| 143 | 10.53 to 10.56 | 0.08 | 0.02 | 0.793 | S 74% |
| 144 | 10.54 to 10.62 | 0.10 | 0.02 | 0.792 | S 73% |
| 145 | 10.59 to 10.64 | 0.10 | 0.02 | 0.791 | S 73% |
| 146 | 10.67 to 10.73 | 0.16 | 0.01 | 0.788 | S 75% |
| 147 | 10.69 to 10.77 | 0.16 | 0.03 | 0.787 | S 72% |
| 148 | 10.74 to 10.82 | 0.17 | 0.06 | 0.785 | S 74% |
| 149 | 10.79 to 10.90 | 0.15 | 0.04 | 0.783 | S 74% |
| 150 | 10.83 to 10.92 | 0.08 | 0.06 | 0.781 | S 75% |
| 151 | 10.91 to 10.96 | 0.15 | 0.04 | 0.780 | S 75% |
| 152 | 10.94 to 11.03 | 0.16 | 0.02 | 0.778 | S 75% |
| 153 | 11.11 to 11.15 | 0.12 | 0.01 | 0.773 | S 76% |
| 154 | 11.15 to 11.20 | 0.11 | 0.00 | 0.772 | S 77% |
| 155 | 11.19 to 11.30 | 0.22 | 0.00 | 0.769 | S 77% |
| 156 | 11.30 to 11.37 | 0.23 | 0.01 | 0.766 | S 75% |
| 157 | 11.46 to 11.50 | 0.11 | 0.01 | 0.761 | S 76% |
| 158 | 11.57 to 11.61 | 0.08 | 0.01 | 0.757 | S 72% |
| 159 | 11.80 to 11.86 | 0.13 | 0.00 | 0.748 | S 75% |
| 160 | 12.02 to 12.04 | 0.12 | 0.01 | 0.741 | S 73% |
| 161 | 12.13 to 12.17 | 0.04 | 0.00 | 0.737 | S 72% |
| 162 | 12.28 to 12.30 | 0.08 | 0.00 | 0.732 | S 72% |
| 163 | 12.35 to 12.38 | 0.02 | 0.00 | 0.729 | S 72% |
| 164 | 12.38 to 12.50 | 0.05 | 0.00 | 0.727 | S 72% |
| 165 | 12.51 to 12.57 | 0.04 | 0.00 | 0.723 | S 72% |
| 166 | 13.00 to 13.09 | 0.19 | 0.01 | 0.705 | S 74% |
| 167 | 13.08 to 13.12 | 0.07 | 0.02 | 0.702 | S 72% |
| 168 | 13.12 to 13.17 | 0.09 | 0.01 | 0.701 | S 72% |
| 169 | 13.27 to 13.41 | 0.12 | 0.00 | 0.694 | S 73% |
| 170 | 14.56 to 14.57 | 0.12 | 0.00 | 0.648 | S 100% |
| 171 | 14.57 to 14.58 | 0.09 | 0.01 | 0.648 | S 100% |
| 172 | 14.60 to 14.60 | 0.13 | 0.00 | 0.647 | S 100% |
| 173 | 14.64 to 14.65 | 0.15 | 0.00 | 0.645 | S 100% |
| 174 | 14.82 to 14.83 | 0.07 | 0.01 | 0.639 | S 100% |
| 175 | 14.86 to 14.87 | 0.22 | 0.00 | 0.637 | S 100% |
| 176 | 14.97 to 14.97 | 0.15 | 0.00 | 0.633 | S 99% |
| 177 | 14.99 to 15.00 | 0.16 | 0.00 | 0.632 | S 100% |
| 178 | 15.08 to 15.08 | 0.25 | 0.00 | 0.629 | S 100% |
| 179 | 15.10 to 15.10 | 0.24 | 0.00 | 0.628 | S 100% |
| 180 | 15.29 to 15.30 | 0.24 | 0.00 | 0.621 | S 100% |

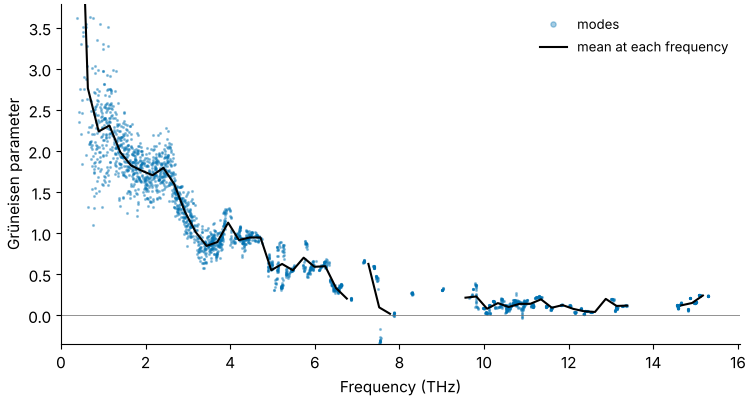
The volume Grüneisen parameters of 2,500 modes of S5 picked at random from the mesh, of which 17 lie outside the plot. A positive one softens as the crystal swells. Modes with a negative one hold 0.6% of the heat capacity at 300 K.

#### Expansion to first order

Warming at a fixed cell builds up a thermal pressure, positive in compression, whose slope with temperature is Σ c·γᵢ/V over the modes, where c is a mode's heat capacity. Letting the cell yield turns that into α = S·Σ c·γ/V. At 300 K, Cv = 2.7215 k per atom and V = 25.991 Å³ per atom, so Cv/V = 1.4457 MPa/K.

| Direction | γ, weighted by heat capacity | Thermal pressure's slope (MPa/K) | α (10⁻⁶/K) |
| --- | --- | --- | --- |
| xx | 1.154 | 1.668 | 32.15 |
| yy | 1.082 | 1.564 | 31.95 |
| zz | 1.063 | 1.536 | 40.56 |
| yz | −0.109 | −0.158 | −32.14 |
| xz | 0.086 | 0.125 | 15.41 |
| xy | −0.002 | −0.002 | −5.94 |

The first three add up to a volume coefficient of 104.7×10⁻⁶/K, and the shears are engineering strains. The tensor's principal values are 19.1, 29.9, 55.6×10⁻⁶/K. Zero-point motion alone swells the static cell by 0.68% in volume. The heat capacity at constant pressure adds T·V·α·C·α, which is 0.0977 k per atom at 300 K.

| T (K) | γ = αBV/Cv | α along a (10⁻⁶/K) | along b | along c | α volume | Volume over the static one (%) | Cp (J/(K mol of atoms)) |
| --- | --- | --- | --- | --- | --- | --- | --- |
| 30 | 2.145 | 12.16 | 17.68 | 15.10 | 48.09 | 0.751 | 5.363 |
| 40 | 1.944 | 16.36 | 23.55 | 17.77 | 60.68 | 0.805 | 7.481 |
| 50 | 1.806 | 19.42 | 27.69 | 19.96 | 69.96 | 0.871 | 9.295 |
| 75 | 1.587 | 24.20 | 33.32 | 23.81 | 84.13 | 1.066 | 12.768 |
| 100 | 1.446 | 26.90 | 35.68 | 26.18 | 91.56 | 1.286 | 15.300 |
| 125 | 1.346 | 28.59 | 36.78 | 27.72 | 95.91 | 1.521 | 17.270 |
| 150 | 1.274 | 29.71 | 37.37 | 28.76 | 98.69 | 1.764 | 18.827 |
| 200 | 1.183 | 31.03 | 37.95 | 30.03 | 101.92 | 2.267 | 21.044 |
| 250 | 1.133 | 31.74 | 38.22 | 30.72 | 103.64 | 2.781 | 22.473 |
| 300 | 1.103 | 32.16 | 38.38 | 31.14 | 104.66 | 3.302 | 23.440 |
| 350 | 1.083 | 32.43 | 38.48 | 31.41 | 105.31 | 3.827 | 24.133 |
| 400 | 1.070 | 32.61 | 38.54 | 31.59 | 105.75 | 4.355 | 24.658 |
| 450 | 1.061 | 32.74 | 38.59 | 31.72 | 106.06 | 4.884 | 25.075 |
| 500 | 1.055 | 32.83 | 38.62 | 31.81 | 106.28 | 5.415 | 25.420 |

Under 30 K the mesh is too coarse for the few modes that count. By 600 K the strain from warming has passed 1.7% in the mean or 3% in one direction, and a theory of first order gives no value.

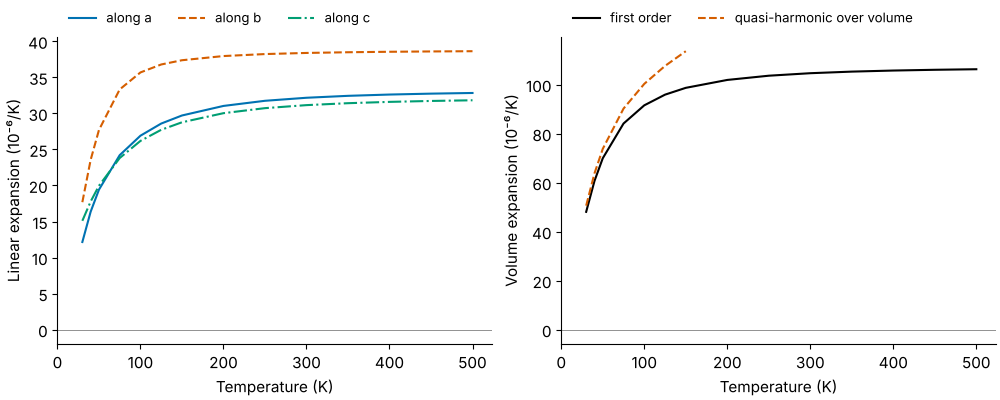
The coefficients of thermal expansion of S5, along the conventional cell's axes to first order (left) and of its volume (right). The first-order curves end before the strain from warming passes 1.7% in the mean or 3% in one direction. The quasi-harmonic curve ends where its least free energy leaves the volumes in the fit, or at 1,000 K.

#### The quasi-harmonic approximation over volume

At each of these volumes the cell's shape and the atoms were relaxed in the static potential, and the phonons were calculated again. Energies are in meV per atom, the static one being measured from the static minimum.

| Change (%) | Volume (Å³/atom) | Static energy | Static pressure (GPa) | Lowest mode (THz) | Mean (THz) | Phonons' free energy at 0 K | 300 K | 600 K | 900 K | In the fit |
| --- | --- | --- | --- | --- | --- | --- | --- | --- | --- | --- |
| −3.5 | 25.081 | 1.69 | 0.628 | 0.14 | 5.818 | 36.09 | −25.13 | −164.00 | −342.11 | yes |
| −2.0 | 25.471 | 0.53 | 0.335 | 0.14 | 5.773 | 35.81 | −26.29 | −166.27 | −345.51 | yes |
| −1.0 | 25.731 | 0.13 | 0.161 | 0.13 | 5.743 | 35.63 | −27.11 | −167.88 | −347.91 | yes |
| 0.0 | 25.991 | 0.00 | 0.000 | 0.14 | 5.716 | 35.46 | −27.91 | −169.44 | −350.24 | yes |
| 1.0 | 26.251 | 0.12 | −0.143 | 0.13 | 5.689 | 35.29 | −28.70 | −171.00 | −352.56 | yes |
| 2.0 | 26.511 | 0.46 | −0.276 | 0.08 | 5.665 | 35.14 | −29.48 | −172.52 | −354.84 | yes |
| 3.5 | 26.901 | 1.34 | −0.444 | 0.85i | 5.629 | 34.93 | −29.82 | −172.84 | −355.01 | no |
| 5.0 | 27.291 | 2.56 | −0.568 | 0.04i | 5.607 | 34.78 | −31.26 | −175.99 | −360.01 | no |
| 7.0 | 27.811 | 4.71 | −0.753 | 0.32i | 5.567 | 34.54 | −32.26 | −177.81 | −362.60 | no |
| 9.5 | 28.460 | 8.16 | −0.935 | 0.16i | 5.524 | 34.27 | −34.12 | −181.61 | −368.39 | no |

Modes that are imaginary or under 0.1 THz are left out of the sums, and take their entropy with them. So the fit uses the longest run of volumes round the static one in which a real lowest mode keeps a third of its frequency, the share that is left out changes by under 0.05%, the cell relaxed, and the results lie on smooth curves.

The static energy is fitted by a third-order Birch–Murnaghan curve, which gives the calculated pressures within 0.01 GPa, and the phonons' free energy by a parabola, which misses it at 300 K by at most 0.021 meV per atom. Their sum F is least at the equilibrium volume. There B = V·∂²F/∂V², α = (∂s/∂V)/B with s the entropy, and Cp = Cv + T·V·B·α².

| T (K) | Volume (Å³/atom) | B (GPa) | α volume (10⁻⁶/K) | The same to first order | Cp (J/(K mol of atoms)) |
| --- | --- | --- | --- | --- | --- |
| 0 | 26.1675 | 14.8 | 0.0 | 0.0 | 0.000 |
| 50 | 26.2193 | 14.4 | 73.8 | 70.0 | 9.373 |
| 75 | 26.2737 | 14.0 | 90.2 | 84.1 | 12.843 |
| 100 | 26.3366 | 13.7 | 100.3 | 91.6 | 15.375 |
| 125 | 26.4052 | 13.3 | 107.6 | 95.9 | 17.351 |
| 150 | 26.4784 | 13.0 | 113.6 | 98.7 | 18.922 |

By 200 K the least free energy has left the volumes in the fit, and no value is given.

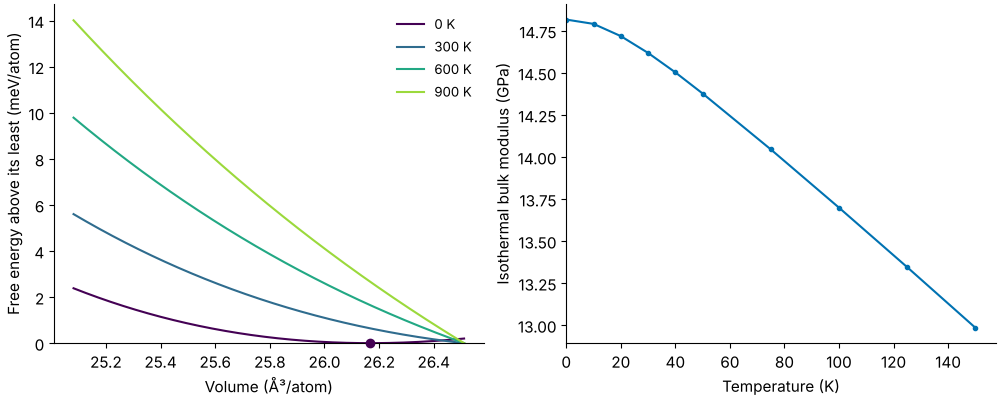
The fitted quasi-harmonic free energy of S5 against volume, each curve measured from its own lowest value, with a dot on each minimum that lies inside the range (left). The bulk modulus is the curvature at the minimum (right).

#### Error bars

The first-order calculation was repeated with a supercell of 720 atoms, a mesh of 8×4×4 and strains of ±1.0%. Its lowest mode is 0.16 THz. At 300 K the two runs give the following.

| Run | α along a (10⁻⁶/K) | along b | along c | α volume | γ = αBV/Cv | Static B (GPa) | Cp (J/(K mol of atoms)) | Entropy (J/(K mol of atoms)) |
| --- | --- | --- | --- | --- | --- | --- | --- | --- |
| Main | 32.16 | 38.38 | 31.14 | 104.66 | 1.10 | 15.23 | 23.44 | 36.49 |
| Repeated | 33.50 | 32.85 | 30.03 | 97.99 | 1.03 | 15.17 | 23.33 | 36.50 |

The route over volume ends at 150 K, so the two theories' difference there is carried to 300 K in proportion to the temperature.

| Value | Source | Arithmetic | Change |
| --- | --- | --- | --- |
| Volume expansion, first order (10⁻⁶/K) | supercell, mesh and strain | 97.99 − 104.66 | −6.67 |
| Volume expansion, first order (10⁻⁶/K) | the two theories | (113.64 − 98.69) × 300/150 | 29.90 |
| Grüneisen parameter, αBV/Cv | supercell, mesh and strain | 1.03 − 1.10 | −0.07 |
| Grüneisen parameter, αBV/Cv | the two theories | 29.90 × 0.0105, which is BV/Cv in 10⁶ K | 0.31 |
| Cp (J/(K mol of atoms)) | supercell, mesh and strain | 23.33 − 23.44 | −0.11 |
| Cp (J/(K mol of atoms)) | the expansion's bar | 2 × 30.63/104.66 × 0.81, which is Cp − Cv | 0.47 |
| Vibrational entropy (J/(K mol of atoms)) | supercell, mesh and strain | 36.50 − 36.49 | 0.01 |
| Static bulk modulus (GPa) | supercell, mesh and strain | 15.17 − 15.23 | −0.06 |

A value's bar is the root of the sum of the squares of its changes, and at least one in the last place that is printed.

### The polymorph's values

| At 300 K | Value | Error bar | The bar covers |
| --- | --- | --- | --- |
| Volume expansion, first order (10⁻⁶/K) | 104.7 | ±30.6 | supercell, mesh and strain; the two theories |
| Grüneisen parameter, αBV/Cv | 1.10 | ±0.32 | supercell, mesh and strain; the two theories |
| Cp (J/(K mol of atoms)) | 23.44 | ±0.48 | supercell, mesh and strain; the expansion's bar |
| Vibrational entropy (J/(K mol of atoms)) | 36.49 | ±0.01 | supercell, mesh and strain |
| Static bulk modulus (GPa) | 15.2 | ±0.1 | supercell, mesh and strain |
| Cp (J/(g K)) | 0.444 | ±0.009 | supercell, mesh and strain; the expansion's bar |
| Debye temperature of the hot limit, from the mean square frequency (K) | 442 | not calculated | nothing |

The linear expansion of S5 at 300 K, to first order and in 10⁻⁶/K, is:

| Run | Along a | Along b | Along c | Least principal value | Middle | Greatest |
| --- | --- | --- | --- | --- | --- | --- |
| Main | 32.2 | 38.4 | 31.1 | 19.1 | 29.9 | 55.6 |
| Repeated with other settings | 33.5 | 32.8 | 30.0 | 19.4 | 33.2 | 45.4 |

As a test, six supercells were drawn from the harmonic phonons' own distribution of displacements, with zero-point motion. This is the rms force that the harmonic constants miss in them, as a share of the whole, at the first of 100, 300 and 600 K where it passes 40%. The test's supercell is smaller than the phonons', and has harmonic constants of its own. A large share need not shift an element's mean frequency much.

| T (K) | All atoms of S5 | S | K | As | Rb | Ag | Hg |
| --- | --- | --- | --- | --- | --- | --- | --- |
| 300 | 33% | 33% | 41% | 29% | 57% | 54% | 38% |
| 600 | 46% | 45% | 53% | 38% | 76% | 67% | 60% |

No bar covers anharmonicity beyond the quasi-harmonic level or the functional's error. In S5 46% of the rms force at 600 K isn't harmonic, so its values at that temperature and above are rough. For Rb in S5 57% of the rms force isn't harmonic at 300 K, so that element's motion is rough from there. No separate long-range electric term is added to the phonons, so the splitting of longitudinal from transverse optical modes is missing at Γ and rough near it. Values above room temperature assume that the phase survives.

## Powder patterns and thermal motion of polymorph S5

DFT here is VASP in r²SCAN+rVV10.

The phonons here are calculated in the learned interatomic potential that was used for the structure search.

A powder pattern is how a laboratory would recognise the phase. The lines' places follow from the cell by Bragg's law, λ = 2d sin θ, and their strengths from the structure factor F = Σ f·exp(−2π² g·U·g)·exp(2πi g·r), summed over the atoms. Here g is the reciprocal vector of length 1/d, r an atom's place, U its tensor of mean square displacements, and f its scattering strength. For X-rays f starts at the atomic number and falls with sin θ/λ, and for neutrons it's a fixed length, which doesn't grow with the atomic number. Both come from standard tables for neutral, natural atoms. The wavelength is set to λ = 1.5406 Å (copper Kα₁) throughout.

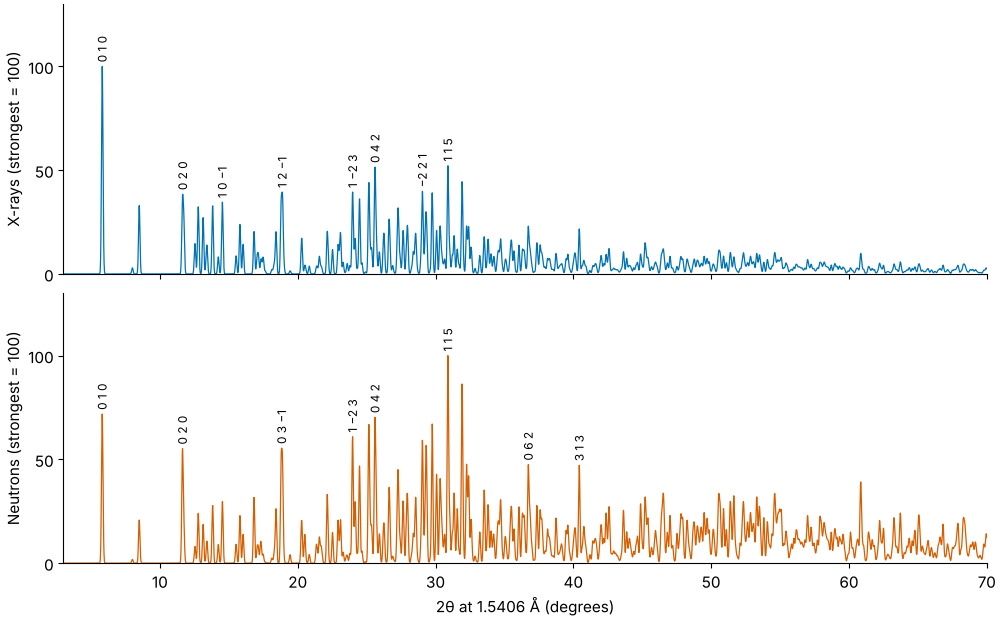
The calculated powder pattern of S5, for X-rays (top) and neutrons (bottom). Lines are given a full width of 0.12°, and some strong peaks are labelled, in the conventional cell of S5, by the reflection that adds the most at their top.

### Polymorph S5

DFT's static cell, in P1, has a = 7.040, b = 15.049 and c = 15.080 Å, with α = 86.0°, β = 82.3° and γ = 89.9°. The thermal strain comes from the learned potential's phonons in twelve strained cells. To first order it is the elastic compliance times Σ E·γ/V, where E is a mode's energy with its zero-point part, γ its Grüneisen tensor and V the volume. At 300 K that gives 1.03%, 1.18% and 1.00% along a, b and c. The cell then has a = 7.113, b = 15.226 and c = 15.231 Å, with α = 86.5°, β = 82.5° and γ = 89.6°, which is 3.3% larger in volume. The fractional coordinates are left as DFT's.

#### Thermal motion

An atom of mass m has U = Σ E·e·e*/(m·ω²), averaged over the mesh's wave vectors and summed over the branches, where E is a mode's energy with its zero-point part and e the atom's part of its eigenvector. These come from the learned potential's harmonic phonons, on a mesh of 10×6×4. A finite mesh misses a little of the longest waves' motion. At 300 K the distinct sites have the following, in Å², with B = 8π²U for the mean.

| Element and Wyckoff letter | x | y | z | Least U | Middle | Greatest | Mean U | B |
| --- | --- | --- | --- | --- | --- | --- | --- | --- |
| S a | 0.6089 | 0.8047 | 0.9917 | 0.0250 | 0.0354 | 0.0397 | 0.0334 | 2.63 |
| S a | 0.2754 | 0.2594 | 0.9594 | 0.0215 | 0.0239 | 0.0637 | 0.0364 | 2.87 |
| S a | 0.5268 | 0.9471 | 0.8347 | 0.0195 | 0.0289 | 0.0381 | 0.0288 | 2.28 |
| S a | 0.3657 | 0.9958 | 0.1844 | 0.0206 | 0.0252 | 0.0443 | 0.0300 | 2.37 |
| S a | 0.7537 | 0.3891 | 0.0462 | 0.0172 | 0.0271 | 0.0336 | 0.0260 | 2.05 |
| S a | 0.1139 | 0.6805 | 0.0008 | 0.0210 | 0.0277 | 0.2626 | 0.1038 | 8.20 |
| S a | 0.3489 | 0.6199 | 0.2220 | 0.0191 | 0.0259 | 0.0354 | 0.0268 | 2.12 |
| S a | 0.4170 | 0.5029 | 0.1619 | 0.0180 | 0.0214 | 0.0363 | 0.0252 | 1.99 |
| S a | 0.4190 | 0.1245 | 0.1320 | 0.0210 | 0.0280 | 0.0508 | 0.0333 | 2.63 |
| S a | 0.5004 | 0.5674 | 0.9147 | 0.0183 | 0.0224 | 0.0411 | 0.0273 | 2.15 |
| S a | 0.6020 | 0.0711 | 0.7724 | 0.0240 | 0.0267 | 0.0447 | 0.0318 | 2.51 |
| S a | 0.5509 | 0.4484 | 0.8577 | 0.0175 | 0.0271 | 0.0421 | 0.0289 | 2.28 |
| S a | 0.3360 | 0.7384 | 0.7181 | 0.0213 | 0.0257 | 0.0527 | 0.0332 | 2.62 |
| S a | 0.9570 | 0.1820 | 0.6446 | 0.0258 | 0.0370 | 0.0501 | 0.0377 | 2.97 |
| S a | 0.2021 | 0.8635 | 0.5447 | 0.0183 | 0.0328 | 0.0558 | 0.0357 | 2.82 |
| S a | 0.0003 | 0.9262 | 0.8841 | 0.0247 | 0.0302 | 0.0394 | 0.0314 | 2.48 |
| S a | 0.4947 | 0.3470 | 0.6837 | 0.0188 | 0.0263 | 0.0576 | 0.0342 | 2.70 |
| S a | 0.7536 | 0.5925 | 0.6490 | 0.0185 | 0.0271 | 0.0451 | 0.0302 | 2.39 |
| S a | 0.0284 | 0.5476 | 0.8566 | 0.0240 | 0.0312 | 0.0481 | 0.0344 | 2.72 |
| S a | 0.0858 | 0.4284 | 0.8008 | 0.0201 | 0.0352 | 0.0437 | 0.0330 | 2.60 |
| S a | 0.0692 | 0.0518 | 0.8251 | 0.0210 | 0.0317 | 0.0356 | 0.0294 | 2.32 |
| S a | 0.1927 | 0.5351 | 0.5446 | 0.0162 | 0.0259 | 0.0482 | 0.0301 | 2.38 |
| S a | 0.2715 | 0.9841 | 0.4759 | 0.0201 | 0.0313 | 0.0529 | 0.0347 | 2.74 |
| S a | 0.3325 | 0.3070 | 0.4127 | 0.0172 | 0.0200 | 0.0329 | 0.0234 | 1.85 |
| S a | 0.0382 | 0.8506 | 0.2736 | 0.0228 | 0.0470 | 0.0951 | 0.0549 | 4.34 |
| S a | 0.6065 | 0.1145 | 0.3689 | 0.0243 | 0.0379 | 0.0771 | 0.0464 | 3.67 |
| S a | 0.8852 | 0.0067 | 0.1407 | 0.0197 | 0.0282 | 0.0297 | 0.0259 | 2.04 |
| S a | 0.6808 | 0.8496 | 0.5873 | 0.0227 | 0.0258 | 0.0372 | 0.0286 | 2.26 |
| S a | 0.1317 | 0.2868 | 0.2411 | 0.0159 | 0.0287 | 0.0423 | 0.0290 | 2.29 |
| S a | 0.4864 | 0.7102 | 0.4083 | 0.0198 | 0.0268 | 0.0314 | 0.0260 | 2.05 |
| S a | 0.7628 | 0.4742 | 0.4765 | 0.0154 | 0.0208 | 0.0239 | 0.0201 | 1.58 |
| S a | 0.8436 | 0.3596 | 0.4155 | 0.0189 | 0.0209 | 0.0370 | 0.0256 | 2.02 |
| S a | 0.7455 | 0.9717 | 0.5194 | 0.0195 | 0.0263 | 0.0388 | 0.0282 | 2.23 |
| S a | 0.8185 | 0.6219 | 0.2663 | 0.0189 | 0.0212 | 0.0306 | 0.0236 | 1.86 |
| S a | 0.9422 | 0.1322 | 0.0796 | 0.0229 | 0.0275 | 0.0402 | 0.0302 | 2.38 |
| S a | 0.8965 | 0.5083 | 0.2034 | 0.0190 | 0.0201 | 0.0340 | 0.0244 | 1.92 |
| K a | 0.1792 | 0.8601 | 0.0648 | 0.0221 | 0.0406 | 0.0850 | 0.0492 | 3.89 |
| K a | 0.6112 | 0.8097 | 0.2152 | 0.0245 | 0.0459 | 0.0736 | 0.0480 | 3.79 |
| K a | 0.6298 | 0.2918 | 0.2396 | 0.0232 | 0.0417 | 0.0612 | 0.0420 | 3.32 |
| K a | 0.0167 | 0.1550 | 0.4277 | 0.0268 | 0.0335 | 0.0664 | 0.0422 | 3.33 |
| As a | 0.2522 | 0.1195 | 0.0104 | 0.0204 | 0.0286 | 0.0356 | 0.0282 | 2.23 |
| As a | 0.1875 | 0.5425 | 0.9805 | 0.0185 | 0.0226 | 0.0570 | 0.0327 | 2.58 |
| As a | 0.7217 | 0.5297 | 0.0840 | 0.0179 | 0.0199 | 0.0272 | 0.0217 | 1.71 |
| As a | 0.6874 | 0.9447 | 0.9567 | 0.0239 | 0.0264 | 0.0316 | 0.0273 | 2.16 |
| As a | 0.9093 | 0.0467 | 0.6991 | 0.0242 | 0.0284 | 0.0363 | 0.0297 | 2.34 |
| As a | 0.9088 | 0.4714 | 0.6095 | 0.0159 | 0.0210 | 0.0234 | 0.0201 | 1.59 |
| As a | 0.3921 | 0.4754 | 0.7361 | 0.0165 | 0.0215 | 0.0241 | 0.0207 | 1.63 |
| As a | 0.3797 | 0.8760 | 0.6607 | 0.0184 | 0.0262 | 0.0372 | 0.0273 | 2.16 |
| As a | 0.5778 | 0.9726 | 0.3966 | 0.0232 | 0.0264 | 0.0380 | 0.0292 | 2.31 |
| As a | 0.5171 | 0.5848 | 0.3423 | 0.0186 | 0.0236 | 0.0251 | 0.0224 | 1.77 |
| As a | 0.1404 | 0.3956 | 0.3357 | 0.0171 | 0.0194 | 0.0236 | 0.0200 | 1.58 |
| As a | 0.0577 | 0.9938 | 0.2631 | 0.0245 | 0.0312 | 0.0347 | 0.0301 | 2.38 |
| Rb a | 0.7958 | 0.2506 | 0.8652 | 0.0268 | 0.0551 | 0.0691 | 0.0504 | 3.98 |
| Rb a | 0.8564 | 0.7438 | 0.7837 | 0.0302 | 0.0374 | 0.0668 | 0.0448 | 3.54 |
| Rb a | 0.4496 | 0.1556 | 0.5870 | 0.0282 | 0.0295 | 0.0634 | 0.0404 | 3.19 |
| Rb a | 0.9750 | 0.7007 | 0.4500 | 0.0243 | 0.0273 | 0.0364 | 0.0294 | 2.32 |
| Ag a | 0.3769 | 0.7525 | 0.8804 | 0.0316 | 0.0395 | 0.0580 | 0.0430 | 3.40 |
| Ag a | 0.4705 | 0.6468 | 0.5715 | 0.0268 | 0.0352 | 0.0683 | 0.0434 | 3.43 |
| Hg a | 0.0840 | 0.3419 | 0.0845 | 0.0238 | 0.0294 | 0.0502 | 0.0345 | 2.72 |
| Hg a | 0.3843 | 0.3941 | 0.5377 | 0.0187 | 0.0258 | 0.0435 | 0.0293 | 2.32 |

| T (K) | Mean U of S | Mean U of K | Mean U of As | Mean U of Rb | Mean U of Ag | Mean U of Hg |
| --- | --- | --- | --- | --- | --- | --- |
| 0 | 0.0041 | 0.0054 | 0.0026 | 0.0038 | 0.0033 | 0.0022 |
| 100 | 0.0119 | 0.0160 | 0.0090 | 0.0142 | 0.0147 | 0.0108 |
| 200 | 0.0222 | 0.0305 | 0.0173 | 0.0276 | 0.0289 | 0.0213 |
| 300 | 0.0328 | 0.0454 | 0.0258 | 0.0412 | 0.0432 | 0.0319 |
| 400 | 0.0435 | 0.0603 | 0.0343 | 0.0549 | 0.0576 | 0.0425 |
| 600 | 0.0650 | 0.0902 | 0.0513 | 0.0822 | 0.0863 | 0.0637 |
| 900 | 0.0974 | 0.1352 | 0.0769 | 0.1233 | 0.1294 | 0.0955 |

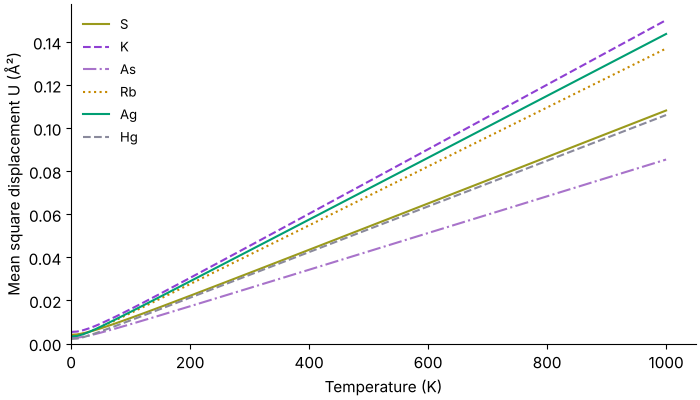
The harmonic mean square displacement along one direction in S5, averaged over directions and over each element's atoms. What remains at 0 K is zero-point motion.

#### The strongest X-ray line, worked through

For 0 1 0, d = 15.1984 Å, so 2θ = 5.81° and sin θ/λ = 0.0329 per Å. Each element's sum is over its atoms in the calculated cell of 60, and holds their phases and thermal factors.

| Element | f (electrons) | Sum, real part | Imaginary part |
| --- | --- | --- | --- |
| S | 15.77 | −0.932 | −0.319 |
| K | 18.62 | 1.303 | 0.092 |
| As | 32.67 | −0.248 | −0.295 |
| Rb | 36.51 | 0.211 | −0.121 |
| Ag | 46.62 | −0.586 | −1.790 |
| Hg | 79.49 | −1.328 | 1.450 |

Adding f times each sum gives |F| = 124.6 electrons. The line's strength is |F|² times the number of equivalent reflections, 2, times the Lorentz and polarisation factor (1 + cos²2θ)/(sin²θ·cos θ) = 775.6. Neutrons have the same form without the factor 1 + cos²2θ.

#### Lines

From 2θ = 3.1° to 70°, 1001 distinct reflections reach 1% of the strongest for X-rays or for neutrons. These are the 150 strongest. Reflections that overlap are listed apart.

| h k l | d (Å) | 2θ (°) | Equivalents | X-ray F (electrons) | X-ray strength (strongest = 100) | Neutron F (fm) | Neutron strength (strongest = 100) |
| --- | --- | --- | --- | --- | --- | --- | --- |
| 0 1 0 | 15.1984 | 5.81 | 2 | 124.6 | 100.0 | 18.9 | 85.0 |
| 0 0 1 | 15.0720 | 5.86 | 2 | 52.3 | 17.3 | 7.4 | 12.8 |
| 0 1 −1 | 10.3942 | 8.50 | 2 | 110.6 | 36.7 | 15.5 | 27.0 |
| 0 2 0 | 7.5992 | 11.64 | 2 | 152.7 | 37.1 | 33.7 | 67.9 |
| 0 0 2 | 7.5360 | 11.73 | 2 | 131.5 | 27.1 | 19.3 | 22.1 |
| 1 0 0 | 7.0512 | 12.54 | 2 | 109.3 | 16.3 | 14.2 | 10.4 |
| 0 1 2 | 6.9191 | 12.78 | 2 | 164.2 | 35.5 | 24.7 | 30.5 |
| 1 0 1 | 6.7346 | 13.14 | 2 | 155.9 | 30.3 | 22.7 | 24.2 |
| 0 1 −2 | 6.5957 | 13.41 | 2 | 107.7 | 13.9 | 17.1 | 13.3 |
| 1 −1 0 | 6.4001 | 13.83 | 2 | 175.9 | 34.7 | 27.9 | 33.2 |
| 1 1 1 | 6.2160 | 14.24 | 2 | 93.1 | 9.2 | 17.0 | 11.7 |
| 1 0 −1 | 6.0879 | 14.54 | 2 | 175.6 | 31.2 | 29.9 | 34.5 |
| −1 1 1 | 5.7020 | 15.53 | 2 | 104.7 | 9.7 | 18.7 | 11.8 |
| 1 1 −1 | 5.6021 | 15.81 | 2 | 176.5 | 26.6 | 30.2 | 29.8 |
| 1 0 2 | 5.5226 | 16.04 | 2 | 134.3 | 15.0 | 22.4 | 16.0 |
| 1 1 2 | 5.2634 | 16.83 | 2 | 174.1 | 22.8 | 37.8 | 41.2 |
| −1 2 1 | 4.8117 | 18.42 | 2 | 189.4 | 22.4 | 37.3 | 33.7 |
| 0 3 −1 | 4.7173 | 18.80 | 2 | 240.3 | 34.6 | 50.3 | 58.8 |
| 1 2 −1 | 4.6930 | 18.89 | 2 | 222.9 | 29.4 | 47.4 | 51.9 |
| 1 0 3 | 4.3714 | 20.30 | 2 | 169.7 | 14.7 | 29.5 | 17.4 |
| 0 3 2 | 4.3265 | 20.51 | 2 | 88.2 | 3.9 | 29.8 | 17.4 |
| 1 −3 0 | 4.1173 | 21.57 | 2 | 134.6 | 8.2 | 28.3 | 14.3 |
| 1 2 −2 | 4.0120 | 22.14 | 2 | 219.2 | 20.5 | 49.1 | 40.9 |
| −1 3 1 | 3.9441 | 22.53 | 2 | 178.2 | 13.1 | 34.3 | 19.3 |
| 1 2 3 | 3.8762 | 22.93 | 2 | 193.4 | 14.8 | 40.8 | 26.4 |
| 1 3 −1 | 3.8461 | 23.11 | 2 | 228.5 | 20.4 | 40.9 | 26.1 |
| 0 1 4 | 3.7097 | 23.97 | 2 | 203.2 | 14.9 | 42.3 | 26.0 |
| 1 −2 3 | 3.7078 | 23.98 | 2 | 264.4 | 25.2 | 58.3 | 49.3 |
| 0 3 3 | 3.6796 | 24.17 | 2 | 229.7 | 18.7 | 51.6 | 38.1 |
| 0 4 −1 | 3.6329 | 24.48 | 2 | 341.5 | 40.3 | 66.1 | 60.9 |
| 2 0 1 | 3.5373 | 25.16 | 2 | 378.7 | 46.8 | 79.5 | 83.7 |
| −1 2 3 | 3.5084 | 25.37 | 2 | 198.7 | 12.7 | 39.4 | 20.2 |
| 0 4 2 | 3.4778 | 25.59 | 2 | 365.7 | 42.1 | 71.4 | 65.3 |
| 1 1 4 | 3.4723 | 25.63 | 2 | 226.2 | 16.1 | 45.3 | 26.3 |
| 0 3 −3 | 3.4647 | 25.69 | 2 | 182.5 | 10.4 | 40.5 | 20.9 |
| 1 3 −2 | 3.4330 | 25.93 | 2 | 126.6 | 4.9 | 30.1 | 11.3 |
| 1 3 3 | 3.3970 | 26.21 | 2 | 199.4 | 11.9 | 34.1 | 14.3 |
| 1 −1 4 | 3.3888 | 26.28 | 2 | 222.8 | 14.8 | 36.9 | 16.6 |
| 1 −4 0 | 3.3470 | 26.61 | 2 | 207.0 | 12.4 | 40.8 | 19.8 |
| 1 4 1 | 3.3458 | 26.62 | 2 | 179.0 | 9.3 | 31.1 | 11.5 |
| 2 0 −1 | 3.3373 | 26.69 | 2 | 189.7 | 10.4 | 37.3 | 16.4 |
| 1 −4 1 | 3.2739 | 27.22 | 2 | 168.4 | 7.8 | 37.3 | 15.9 |
| −2 1 1 | 3.2698 | 27.25 | 2 | 196.1 | 10.6 | 36.7 | 15.3 |
| 1 2 4 | 3.2641 | 27.30 | 2 | 291.5 | 23.3 | 59.4 | 39.9 |
| 2 1 −1 | 3.2496 | 27.42 | 2 | 176.1 | 8.4 | 35.4 | 14.1 |
| 1 −3 3 | 3.2287 | 27.61 | 2 | 151.8 | 6.2 | 35.6 | 14.0 |
| 2 2 1 | 3.2224 | 27.66 | 2 | 269.7 | 19.4 | 51.9 | 29.8 |
| 1 4 2 | 3.1948 | 27.90 | 2 | 146.6 | 5.6 | 34.0 | 12.6 |
| 1 4 −1 | 3.1869 | 27.97 | 2 | 287.7 | 21.6 | 54.6 | 32.2 |
| −1 3 3 | 3.1421 | 28.38 | 2 | 212.2 | 11.4 | 41.0 | 17.7 |
| 1 −2 4 | 3.1290 | 28.50 | 2 | 184.6 | 8.5 | 34.9 | 12.7 |
| 0 4 3 | 3.1221 | 28.57 | 2 | 221.0 | 12.2 | 46.4 | 22.4 |
| −1 1 4 | 3.1217 | 28.57 | 2 | 137.4 | 4.7 | 34.0 | 12.0 |
| −2 2 1 | 3.0723 | 29.04 | 2 | 352.7 | 30.0 | 73.9 | 55.0 |
| 1 −4 2 | 3.0695 | 29.07 | 2 | 247.0 | 14.7 | 47.3 | 22.5 |
| 2 −2 2 | 3.0501 | 29.26 | 2 | 202.9 | 9.8 | 40.4 | 16.2 |
| 2 0 −2 | 3.0439 | 29.32 | 2 | 222.5 | 11.7 | 61.3 | 37.2 |
| 0 5 0 | 3.0397 | 29.36 | 2 | 163.6 | 6.3 | 34.3 | 11.6 |
| 2 2 −1 | 3.0392 | 29.36 | 2 | 169.8 | 6.8 | 37.2 | 13.7 |
| −2 1 2 | 2.9995 | 29.76 | 2 | 387.9 | 34.4 | 88.7 | 75.7 |
| 2 1 −2 | 2.9701 | 30.06 | 2 | 180.9 | 7.3 | 45.1 | 19.2 |
| −1 2 4 | 2.9686 | 30.08 | 2 | 234.4 | 12.3 | 55.2 | 28.7 |
| 0 5 −1 | 2.9456 | 30.32 | 2 | 256.5 | 14.4 | 53.6 | 26.7 |
| 0 3 −4 | 2.9400 | 30.38 | 2 | 131.7 | 3.8 | 35.3 | 11.5 |
| 1 4 −2 | 2.9332 | 30.45 | 2 | 197.9 | 8.5 | 46.6 | 20.0 |
| 1 0 5 | 2.9132 | 30.66 | 2 | 188.1 | 7.6 | 43.2 | 17.0 |
| 1 1 5 | 2.8920 | 30.90 | 2 | 446.2 | 42.0 | 105.6 | 100.0 |
| 2 3 0 | 2.8918 | 30.90 | 2 | 251.6 | 13.3 | 51.0 | 23.3 |
| 0 5 2 | 2.8797 | 31.03 | 2 | 203.3 | 8.6 | 50.2 | 22.4 |
| 1 2 −4 | 2.8632 | 31.21 | 2 | 216.0 | 9.6 | 45.4 | 18.1 |
| −2 2 2 | 2.8510 | 31.35 | 2 | 314.9 | 20.3 | 70.5 | 43.4 |
| 1 −1 5 | 2.8312 | 31.58 | 2 | 252.0 | 12.8 | 62.1 | 33.2 |
| 2 2 −2 | 2.8011 | 31.92 | 2 | 470.6 | 43.5 | 108.8 | 99.7 |
| 1 2 5 | 2.7739 | 32.24 | 2 | 223.3 | 9.6 | 54.8 | 24.9 |
| −1 4 3 | 2.7736 | 32.25 | 2 | 257.6 | 12.8 | 58.1 | 27.9 |
| 2 0 4 | 2.7613 | 32.40 | 2 | 268.6 | 13.7 | 64.7 | 34.3 |
| 0 4 4 | 2.7597 | 32.42 | 2 | 211.0 | 8.5 | 41.0 | 13.8 |
| 0 2 −5 | 2.7460 | 32.58 | 2 | 251.3 | 11.9 | 52.4 | 22.3 |
| −2 1 3 | 2.6961 | 33.20 | 2 | 197.6 | 7.0 | 40.1 | 12.6 |
| 0 5 3 | 2.6728 | 33.50 | 2 | 188.1 | 6.3 | 43.7 | 14.7 |
| 1 −2 5 | 2.6694 | 33.54 | 2 | 286.1 | 14.5 | 65.8 | 33.3 |
| 1 0 −5 | 2.6491 | 33.81 | 2 | 297.6 | 15.4 | 63.8 | 30.8 |
| 0 4 −4 | 2.5985 | 34.49 | 2 | 209.1 | 7.3 | 47.9 | 16.7 |
| 2 −3 3 | 2.5925 | 34.57 | 2 | 200.4 | 6.6 | 44.2 | 14.2 |
| 2 4 0 | 2.5825 | 34.71 | 2 | 239.8 | 9.4 | 51.4 | 19.1 |
| 2 3 −2 | 2.5802 | 34.74 | 2 | 234.7 | 9.0 | 52.4 | 19.8 |
| 1 5 −2 | 2.5296 | 35.46 | 2 | 210.2 | 6.9 | 45.2 | 14.2 |
| −2 4 1 | 2.5260 | 35.51 | 2 | 236.6 | 8.7 | 46.4 | 14.9 |
| 1 −4 4 | 2.5140 | 35.69 | 2 | 234.3 | 8.5 | 47.1 | 15.2 |
| 2 −4 2 | 2.4889 | 36.06 | 2 | 253.4 | 9.7 | 59.6 | 23.9 |
| 0 6 −1 | 2.4738 | 36.28 | 2 | 224.6 | 7.5 | 55.4 | 20.4 |
| 1 −3 5 | 2.4650 | 36.42 | 2 | 235.1 | 8.2 | 53.2 | 18.7 |
| 0 6 2 | 2.4458 | 36.71 | 2 | 306.3 | 13.6 | 68.7 | 30.7 |
| −1 5 3 | 2.4445 | 36.74 | 2 | 255.1 | 9.4 | 61.2 | 24.4 |
| 2 4 3 | 2.4364 | 36.86 | 2 | 215.8 | 6.7 | 52.4 | 17.7 |
| 2 −1 5 | 2.4061 | 37.34 | 2 | 306.7 | 13.1 | 69.5 | 30.5 |
| 1 2 6 | 2.3914 | 37.58 | 2 | 259.0 | 9.2 | 53.4 | 17.8 |
| 1 6 1 | 2.3910 | 37.59 | 2 | 198.4 | 5.4 | 46.1 | 13.3 |
| 1 −6 0 | 2.3851 | 37.69 | 2 | 197.2 | 5.3 | 44.3 | 12.2 |
| 0 6 −2 | 2.3586 | 38.12 | 2 | 228.4 | 7.0 | 53.0 | 17.1 |
| 3 −1 0 | 2.3233 | 38.73 | 2 | 220.3 | 6.3 | 51.9 | 15.9 |
| 1 0 −6 | 2.2740 | 39.60 | 2 | 219.8 | 5.9 | 52.0 | 15.4 |
| 1 1 −6 | 2.2311 | 40.39 | 2 | 210.2 | 5.2 | 46.6 | 11.9 |
| 3 1 3 | 2.2290 | 40.43 | 2 | 341.0 | 13.6 | 86.1 | 40.6 |
| 3 −1 3 | 2.2127 | 40.75 | 2 | 221.9 | 5.7 | 59.3 | 18.9 |
| 0 7 −1 | 2.1310 | 42.38 | 2 | 232.5 | 5.7 | 66.0 | 21.9 |
| 0 7 2 | 2.1205 | 42.60 | 2 | 288.2 | 8.7 | 69.5 | 24.1 |
| 2 −2 6 | 2.0725 | 43.64 | 2 | 210.3 | 4.4 | 49.7 | 11.8 |
| 3 2 4 | 2.0622 | 43.87 | 2 | 248.3 | 6.0 | 55.5 | 14.6 |
| −3 1 3 | 2.0182 | 44.87 | 2 | 175.5 | 2.9 | 51.1 | 11.9 |
| 2 4 −4 | 2.0060 | 45.16 | 2 | 238.5 | 5.2 | 52.0 | 12.2 |
| 2 5 −3 | 1.9950 | 45.43 | 2 | 234.7 | 5.0 | 64.5 | 18.5 |
| −3 2 3 | 1.9732 | 45.96 | 2 | 195.4 | 3.4 | 53.6 | 12.6 |
| 2 1 7 | 1.9524 | 46.47 | 2 | 229.8 | 4.5 | 58.2 | 14.5 |
| −1 2 7 | 1.9500 | 46.54 | 2 | 290.7 | 7.2 | 74.7 | 23.8 |
| 3 2 −3 | 1.9482 | 46.58 | 2 | 191.1 | 3.1 | 51.6 | 11.4 |
| −2 5 4 | 1.9314 | 47.01 | 2 | 240.6 | 4.8 | 67.6 | 19.2 |
| 1 7 4 | 1.8955 | 47.96 | 2 | 233.8 | 4.4 | 61.9 | 15.5 |
| 0 6 −5 | 1.8843 | 48.26 | 2 | 205.6 | 3.3 | 53.4 | 11.5 |
| 2 3 7 | 1.8578 | 48.99 | 2 | 221.8 | 3.7 | 55.5 | 12.1 |
| 2 7 0 | 1.8475 | 49.28 | 2 | 176.4 | 2.3 | 56.1 | 12.2 |
| 1 8 1 | 1.8407 | 49.48 | 2 | 225.4 | 3.8 | 56.8 | 12.4 |
| −2 7 1 | 1.8323 | 49.72 | 2 | 261.4 | 5.0 | 67.5 | 17.4 |
| 2 7 3 | 1.8055 | 50.51 | 2 | 237.5 | 4.0 | 64.4 | 15.4 |
| 2 −7 2 | 1.8040 | 50.55 | 2 | 227.3 | 3.7 | 63.9 | 15.2 |
| 1 3 8 | 1.8002 | 50.67 | 2 | 257.5 | 4.7 | 63.8 | 15.1 |
| −1 8 2 | 1.7929 | 50.89 | 2 | 322.2 | 7.2 | 83.9 | 25.9 |
| 2 4 7 | 1.7777 | 51.36 | 2 | 252.5 | 4.4 | 67.5 | 16.5 |
| 2 3 −6 | 1.7758 | 51.41 | 2 | 252.5 | 4.3 | 63.5 | 14.6 |
| 4 0 2 | 1.7687 | 51.64 | 2 | 319.8 | 6.9 | 98.8 | 35.0 |
| 3 3 −4 | 1.7499 | 52.23 | 2 | 226.0 | 3.4 | 57.9 | 11.8 |
| 3 6 2 | 1.7306 | 52.86 | 2 | 276.6 | 4.9 | 68.0 | 16.0 |
| 4 −2 0 | 1.7178 | 53.29 | 2 | 239.6 | 3.6 | 59.8 | 12.2 |
| 2 6 −4 | 1.7165 | 53.33 | 2 | 175.2 | 1.9 | 59.2 | 11.9 |
| −3 4 4 | 1.7110 | 53.51 | 2 | 247.6 | 3.8 | 60.2 | 12.3 |
| 1 −5 7 | 1.7025 | 53.80 | 2 | 186.4 | 2.1 | 60.5 | 12.3 |
| 2 −4 7 | 1.7017 | 53.83 | 2 | 208.1 | 2.7 | 58.3 | 11.4 |
| 2 −2 8 | 1.6944 | 54.08 | 2 | 272.1 | 4.5 | 66.2 | 14.6 |
| 4 3 1 | 1.6806 | 54.56 | 2 | 234.5 | 3.3 | 61.4 | 12.4 |
| 4 2 −1 | 1.6792 | 54.61 | 2 | 229.3 | 3.1 | 59.7 | 11.7 |
| 2 8 0 | 1.6714 | 54.89 | 2 | 219.9 | 2.8 | 63.7 | 13.2 |
| 4 −3 0 | 1.6657 | 55.09 | 2 | 310.2 | 5.6 | 83.5 | 22.5 |
| 0 2 9 | 1.6565 | 55.42 | 2 | 276.7 | 4.4 | 68.9 | 15.2 |
| 2 −6 6 | 1.6143 | 57.00 | 2 | 300.4 | 4.9 | 79.6 | 19.4 |
| −2 8 3 | 1.5833 | 58.22 | 2 | 249.6 | 3.2 | 64.2 | 12.2 |
| 1 8 6 | 1.5506 | 59.57 | 2 | 207.4 | 2.1 | 65.2 | 12.2 |
| 0 10 1 | 1.5213 | 60.84 | 2 | 355.5 | 5.9 | 104.5 | 30.3 |
| 1 −9 4 | 1.4908 | 62.22 | 2 | 225.4 | 2.2 | 65.4 | 11.5 |
| 4 6 1 | 1.4591 | 63.73 | 2 | 255.1 | 2.7 | 76.3 | 15.1 |
| 1 4 −9 | 1.4327 | 65.05 | 2 | 279.3 | 3.1 | 89.0 | 19.9 |

### Limits

As a test, six supercells were drawn from the harmonic phonons' own distribution of displacements, with zero-point motion. This is the rms force that the harmonic constants miss in them, as a share of the whole, at the first of 100, 300 and 600 K where it passes 40%. The test's supercell is smaller than the phonons', and has harmonic constants of its own. A large share need not shift an element's mean frequency much.

| T (K) | All atoms of S5 | S | K | As | Rb | Ag | Hg |
| --- | --- | --- | --- | --- | --- | --- | --- |
| 300 | 33% | 33% | 41% | 29% | 57% | 54% | 38% |
| 600 | 46% | 45% | 53% | 38% | 76% | 67% | 60% |

Texture, absorption, anomalous scattering and diffuse scattering are left out. Neutrons are strongly absorbed by natural Hg, and that absorption is left out. In S5 46% of the rms force at 600 K isn't harmonic, so its values at that temperature and above are rough. For Rb in S5 57% of the rms force isn't harmonic at 300 K, so that element's motion is rough from there. No separate long-range electric term is added to the phonons, so the splitting of longitudinal from transverse optical modes is missing at Γ and rough near it.

## Local structure and the atoms' vibrations of polymorph S5

The phonons here are calculated in the learned interatomic potential that was used for the structure search.

Total scattering and X-ray absorption fine structure see distances between atoms, blurred by vibration. Neighbours tend to move together, so the blur is less than their separate motions would give. For two atoms joined by the unit vector d, the mean square relative displacement is σ² = d·U₁·d + d·U₂·d − 2⟨(d·u₁)(d·u₂)⟩, where U is an atom's own mean square displacement and the last term is summed over all the phonons with their phases.

### Polymorph S5

The phonons are the learned potential's, from a supercell of 1800 atoms and a mesh of 10×6×4 wave vectors. Distances are those of its static structure, with no thermal expansion.

#### Near contacts

Each row is a set of contacts that symmetry makes equal, in the first shell of its two elements. Two elements are listed if their shortest distance is within 1.25 times the larger of their nearest-neighbour distances. A shell ends at the widest gap in their distances that begins within 1.35 times the shortest. σ² is in Å². The last column is the share of the two atoms' separate motion at 300 K that their moving together removes.

| Pair | Length (Å) | In the primitive cell | σ² at 20 K | σ² at 100 K | σ² at 200 K | σ² at 300 K | σ² at 450 K | σ² at 600 K | Correlation |
| --- | --- | --- | --- | --- | --- | --- | --- | --- | --- |
| S–S | 2.058 | 1 | 0.0021 | 0.0021 | 0.0022 | 0.0025 | 0.0032 | 0.0039 | 95% |
| S–S | 2.062 | 1 | 0.0021 | 0.0021 | 0.0022 | 0.0025 | 0.0032 | 0.0039 | 97% |
| S–S | 2.063 | 1 | 0.0021 | 0.0021 | 0.0022 | 0.0025 | 0.0032 | 0.0040 | 94% |
| S–S | 2.064 | 1 | 0.0021 | 0.0021 | 0.0023 | 0.0026 | 0.0033 | 0.0040 | 97% |
| S–S | 2.064 | 1 | 0.0021 | 0.0021 | 0.0023 | 0.0026 | 0.0033 | 0.0041 | 94% |
| S–S | 2.066 | 1 | 0.0021 | 0.0021 | 0.0023 | 0.0026 | 0.0032 | 0.0040 | 96% |
| S–S | 2.071 | 1 | 0.0022 | 0.0022 | 0.0023 | 0.0026 | 0.0034 | 0.0042 | 95% |
| S–S | 2.071 | 1 | 0.0022 | 0.0022 | 0.0023 | 0.0027 | 0.0034 | 0.0042 | 95% |
| S–S | 2.071 | 1 | 0.0022 | 0.0022 | 0.0023 | 0.0026 | 0.0033 | 0.0041 | 95% |
| S–S | 2.072 | 1 | 0.0022 | 0.0022 | 0.0023 | 0.0026 | 0.0033 | 0.0041 | 95% |
| S–S | 2.074 | 1 | 0.0021 | 0.0022 | 0.0023 | 0.0026 | 0.0033 | 0.0041 | 96% |
| K–S | 2.978 | 1 | 0.0047 | 0.0064 | 0.0101 | 0.0143 | 0.0209 | 0.0276 | 77% |
| K–S | 3.117 | 1 | 0.0055 | 0.0074 | 0.0119 | 0.0169 | 0.0248 | 0.0328 | 69% |
| K–S | 3.143 | 1 | 0.0061 | 0.0082 | 0.0134 | 0.0192 | 0.0282 | 0.0373 | 83% |
| K–S | 3.165 | 1 | 0.0062 | 0.0102 | 0.0177 | 0.0257 | 0.0380 | 0.0503 | 58% |
| K–S | 3.170 | 1 | 0.0060 | 0.0085 | 0.0141 | 0.0202 | 0.0296 | 0.0392 | 67% |
| K–S | 3.175 | 1 | 0.0061 | 0.0088 | 0.0147 | 0.0211 | 0.0311 | 0.0411 | 65% |
| K–S | 3.179 | 1 | 0.0061 | 0.0082 | 0.0133 | 0.0190 | 0.0279 | 0.0369 | 65% |
| K–S | 3.182 | 1 | 0.0059 | 0.0081 | 0.0133 | 0.0190 | 0.0278 | 0.0368 | 65% |
| K–S | 3.204 | 1 | 0.0067 | 0.0097 | 0.0164 | 0.0236 | 0.0348 | 0.0461 | 70% |
| K–S | 3.206 | 1 | 0.0072 | 0.0110 | 0.0188 | 0.0273 | 0.0403 | 0.0535 | 73% |
| K–S | 3.210 | 1 | 0.0062 | 0.0089 | 0.0147 | 0.0212 | 0.0312 | 0.0413 | 63% |
| K–S | 3.223 | 1 | 0.0061 | 0.0095 | 0.0162 | 0.0234 | 0.0345 | 0.0457 | 63% |
| K–S | 3.233 | 1 | 0.0067 | 0.0111 | 0.0192 | 0.0279 | 0.0412 | 0.0546 | 70% |
| K–S | 3.266 | 1 | 0.0070 | 0.0114 | 0.0198 | 0.0288 | 0.0425 | 0.0564 | 55% |
| K–S | 3.287 | 1 | 0.0080 | 0.0131 | 0.0230 | 0.0335 | 0.0497 | 0.0659 | 59% |
| K–S | 3.289 | 1 | 0.0070 | 0.0118 | 0.0207 | 0.0302 | 0.0447 | 0.0593 | 53% |
| K–S | 3.290 | 1 | 0.0085 | 0.0142 | 0.0253 | 0.0370 | 0.0549 | 0.0729 | 68% |
| K–S | 3.331 | 1 | 0.0071 | 0.0131 | 0.0233 | 0.0340 | 0.0504 | 0.0670 | 47% |
| K–S | 3.340 | 1 | 0.0073 | 0.0128 | 0.0227 | 0.0331 | 0.0490 | 0.0651 | 51% |
| K–S | 3.350 | 1 | 0.0080 | 0.0143 | 0.0255 | 0.0373 | 0.0553 | 0.0734 | 50% |
| K–S | 3.361 | 1 | 0.0079 | 0.0138 | 0.0246 | 0.0360 | 0.0534 | 0.0709 | 51% |
| K–S | 3.444 | 1 | 0.0101 | 0.0196 | 0.0360 | 0.0531 | 0.0790 | 0.1051 | 34% |
| K–S | 3.454 | 1 | 0.0094 | 0.0181 | 0.0330 | 0.0486 | 0.0723 | 0.0961 | 36% |
| K–S | 3.462 | 1 | 0.0073 | 0.0143 | 0.0258 | 0.0378 | 0.0561 | 0.0745 | 33% |
| K–S | 3.489 | 1 | 0.0096 | 0.0208 | 0.0387 | 0.0572 | 0.0852 | 0.1133 | 31% |
| K–S | 3.532 | 1 | 0.0114 | 0.0247 | 0.0462 | 0.0683 | 0.1018 | 0.1355 | 15% |
| K–S | 3.566 | 1 | 0.0085 | 0.0190 | 0.0352 | 0.0519 | 0.0772 | 0.1027 | 17% |
| K–S | 3.747 | 1 | 0.0111 | 0.0247 | 0.0463 | 0.0685 | 0.1021 | 0.1359 | 17% |
| K–S | 3.755 | 1 | 0.0109 | 0.0246 | 0.0462 | 0.0683 | 0.1019 | 0.1356 | 17% |
| K–S | 3.833 | 1 | 0.0106 | 0.0252 | 0.0475 | 0.0703 | 0.1048 | 0.1394 | 11% |
| As–S | 2.155 | 1 | 0.0017 | 0.0018 | 0.0019 | 0.0023 | 0.0030 | 0.0038 | 96% |
| As–S | 2.156 | 1 | 0.0017 | 0.0018 | 0.0020 | 0.0023 | 0.0030 | 0.0038 | 97% |
| As–S | 2.156 | 1 | 0.0017 | 0.0018 | 0.0020 | 0.0023 | 0.0031 | 0.0038 | 96% |
| As–S | 2.170 | 1 | 0.0018 | 0.0019 | 0.0021 | 0.0026 | 0.0034 | 0.0043 | 97% |
| As–S | 2.189 | 1 | 0.0019 | 0.0019 | 0.0021 | 0.0026 | 0.0034 | 0.0043 | 95% |
| As–S | 2.190 | 1 | 0.0019 | 0.0019 | 0.0021 | 0.0025 | 0.0033 | 0.0042 | 94% |
| As–S | 2.192 | 1 | 0.0018 | 0.0019 | 0.0021 | 0.0025 | 0.0033 | 0.0042 | 95% |
| As–S | 2.194 | 1 | 0.0019 | 0.0019 | 0.0022 | 0.0026 | 0.0035 | 0.0044 | 94% |
| As–S | 2.195 | 1 | 0.0019 | 0.0019 | 0.0022 | 0.0026 | 0.0035 | 0.0044 | 94% |
| As–S | 2.221 | 1 | 0.0019 | 0.0020 | 0.0022 | 0.0027 | 0.0036 | 0.0046 | 94% |
| As–S | 2.237 | 1 | 0.0020 | 0.0020 | 0.0023 | 0.0029 | 0.0039 | 0.0049 | 95% |
| As–S | 2.251 | 1 | 0.0020 | 0.0021 | 0.0024 | 0.0030 | 0.0040 | 0.0052 | 91% |
| As–S | 2.256 | 1 | 0.0021 | 0.0021 | 0.0025 | 0.0031 | 0.0042 | 0.0053 | 93% |
| As–S | 2.262 | 1 | 0.0021 | 0.0021 | 0.0025 | 0.0031 | 0.0041 | 0.0053 | 94% |
| As–S | 2.268 | 1 | 0.0021 | 0.0021 | 0.0025 | 0.0031 | 0.0041 | 0.0053 | 91% |
| As–S | 2.276 | 1 | 0.0022 | 0.0023 | 0.0028 | 0.0035 | 0.0048 | 0.0062 | 91% |
| As–S | 2.279 | 1 | 0.0022 | 0.0022 | 0.0026 | 0.0033 | 0.0045 | 0.0058 | 95% |
| As–S | 2.279 | 1 | 0.0022 | 0.0023 | 0.0027 | 0.0035 | 0.0047 | 0.0061 | 96% |
| As–S | 2.281 | 1 | 0.0022 | 0.0022 | 0.0027 | 0.0034 | 0.0046 | 0.0059 | 93% |
| As–S | 2.281 | 1 | 0.0022 | 0.0022 | 0.0027 | 0.0033 | 0.0045 | 0.0058 | 94% |
| As–S | 2.287 | 1 | 0.0022 | 0.0023 | 0.0027 | 0.0035 | 0.0047 | 0.0061 | 95% |
| As–S | 2.287 | 1 | 0.0022 | 0.0023 | 0.0028 | 0.0035 | 0.0048 | 0.0062 | 92% |
| As–S | 2.289 | 1 | 0.0022 | 0.0023 | 0.0027 | 0.0034 | 0.0047 | 0.0060 | 91% |
| As–S | 2.296 | 1 | 0.0022 | 0.0023 | 0.0028 | 0.0035 | 0.0048 | 0.0061 | 91% |
| As–S | 2.299 | 1 | 0.0022 | 0.0023 | 0.0028 | 0.0036 | 0.0050 | 0.0064 | 93% |
| As–S | 2.301 | 1 | 0.0023 | 0.0024 | 0.0029 | 0.0037 | 0.0051 | 0.0065 | 94% |
| As–S | 2.301 | 1 | 0.0022 | 0.0023 | 0.0028 | 0.0035 | 0.0048 | 0.0062 | 90% |
| As–S | 2.303 | 1 | 0.0023 | 0.0024 | 0.0029 | 0.0036 | 0.0050 | 0.0064 | 92% |
| As–S | 2.305 | 1 | 0.0023 | 0.0024 | 0.0029 | 0.0037 | 0.0051 | 0.0065 | 92% |
| As–S | 2.305 | 1 | 0.0023 | 0.0024 | 0.0030 | 0.0039 | 0.0053 | 0.0069 | 91% |
| As–S | 2.305 | 1 | 0.0023 | 0.0024 | 0.0029 | 0.0037 | 0.0051 | 0.0066 | 94% |
| As–S | 2.310 | 1 | 0.0023 | 0.0024 | 0.0030 | 0.0039 | 0.0053 | 0.0069 | 94% |
| As–S | 2.311 | 1 | 0.0023 | 0.0025 | 0.0030 | 0.0039 | 0.0054 | 0.0069 | 93% |
| As–S | 2.313 | 1 | 0.0023 | 0.0025 | 0.0030 | 0.0039 | 0.0053 | 0.0069 | 93% |
| As–S | 2.315 | 1 | 0.0023 | 0.0024 | 0.0030 | 0.0039 | 0.0053 | 0.0069 | 93% |
| As–S | 2.337 | 1 | 0.0024 | 0.0026 | 0.0033 | 0.0043 | 0.0060 | 0.0078 | 88% |
| Rb–S | 3.265 | 1 | 0.0047 | 0.0077 | 0.0133 | 0.0193 | 0.0285 | 0.0378 | 65% |
| Rb–S | 3.271 | 1 | 0.0050 | 0.0086 | 0.0151 | 0.0219 | 0.0324 | 0.0430 | 61% |
| Rb–S | 3.280 | 1 | 0.0046 | 0.0071 | 0.0119 | 0.0172 | 0.0254 | 0.0336 | 70% |
| Rb–S | 3.310 | 1 | 0.0052 | 0.0097 | 0.0173 | 0.0253 | 0.0375 | 0.0497 | 52% |
| Rb–S | 3.344 | 1 | 0.0051 | 0.0092 | 0.0162 | 0.0236 | 0.0350 | 0.0464 | 55% |
| Rb–S | 3.351 | 1 | 0.0057 | 0.0116 | 0.0211 | 0.0309 | 0.0459 | 0.0610 | 61% |
| Rb–S | 3.352 | 1 | 0.0054 | 0.0103 | 0.0185 | 0.0271 | 0.0402 | 0.0534 | 59% |
| Rb–S | 3.358 | 1 | 0.0059 | 0.0095 | 0.0167 | 0.0243 | 0.0360 | 0.0478 | 68% |
| Rb–S | 3.370 | 1 | 0.0051 | 0.0083 | 0.0144 | 0.0209 | 0.0309 | 0.0410 | 55% |
| Rb–S | 3.388 | 1 | 0.0064 | 0.0105 | 0.0185 | 0.0271 | 0.0401 | 0.0533 | 72% |
| Rb–S | 3.405 | 1 | 0.0057 | 0.0120 | 0.0220 | 0.0323 | 0.0480 | 0.0638 | 53% |
| Rb–S | 3.414 | 1 | 0.0053 | 0.0097 | 0.0174 | 0.0255 | 0.0378 | 0.0501 | 46% |
| Rb–S | 3.441 | 1 | 0.0060 | 0.0107 | 0.0191 | 0.0279 | 0.0414 | 0.0550 | 57% |
| Rb–S | 3.449 | 1 | 0.0073 | 0.0139 | 0.0254 | 0.0374 | 0.0556 | 0.0739 | 61% |
| Rb–S | 3.457 | 1 | 0.0075 | 0.0147 | 0.0270 | 0.0397 | 0.0591 | 0.0786 | 43% |
| Rb–S | 3.474 | 1 | 0.0063 | 0.0114 | 0.0205 | 0.0300 | 0.0445 | 0.0592 | 54% |
| Rb–S | 3.498 | 1 | 0.0068 | 0.0128 | 0.0232 | 0.0342 | 0.0508 | 0.0675 | 46% |
| Rb–S | 3.532 | 1 | 0.0069 | 0.0163 | 0.0304 | 0.0450 | 0.0670 | 0.0891 | 23% |
| Rb–S | 3.533 | 1 | 0.0073 | 0.0139 | 0.0253 | 0.0372 | 0.0554 | 0.0736 | 37% |
| Rb–S | 3.535 | 1 | 0.0080 | 0.0167 | 0.0309 | 0.0456 | 0.0680 | 0.0904 | 47% |
| Rb–S | 3.538 | 1 | 0.0066 | 0.0153 | 0.0284 | 0.0419 | 0.0623 | 0.0829 | 28% |
| Rb–S | 3.550 | 1 | 0.0071 | 0.0142 | 0.0259 | 0.0382 | 0.0568 | 0.0755 | 53% |
| Rb–S | 3.550 | 1 | 0.0075 | 0.0146 | 0.0268 | 0.0395 | 0.0588 | 0.0782 | 32% |
| Rb–S | 3.569 | 1 | 0.0071 | 0.0136 | 0.0248 | 0.0365 | 0.0543 | 0.0721 | 47% |
| Rb–S | 3.575 | 1 | 0.0072 | 0.0148 | 0.0272 | 0.0402 | 0.0598 | 0.0795 | 42% |
| Rb–S | 3.590 | 1 | 0.0071 | 0.0157 | 0.0292 | 0.0431 | 0.0642 | 0.0854 | 35% |
| Rb–S | 3.603 | 1 | 0.0076 | 0.0183 | 0.0344 | 0.0509 | 0.0759 | 0.1010 | 44% |
| Rb–S | 3.719 | 1 | 0.0067 | 0.0138 | 0.0253 | 0.0372 | 0.0554 | 0.0736 | 27% |
| Rb–S | 3.767 | 1 | 0.0110 | 0.0294 | 0.0563 | 0.0837 | 0.1251 | 0.1666 | 8% |
| Rb–S | 3.771 | 1 | 0.0101 | 0.0276 | 0.0528 | 0.0784 | 0.1172 | 0.1560 | 19% |
| Rb–S | 3.777 | 1 | 0.0125 | 0.0346 | 0.0667 | 0.0994 | 0.1486 | 0.1979 | 20% |
| Rb–S | 3.869 | 1 | 0.0101 | 0.0310 | 0.0598 | 0.0891 | 0.1332 | 0.1773 | 6% |
| Rb–S | 3.870 | 1 | 0.0095 | 0.0244 | 0.0463 | 0.0688 | 0.1027 | 0.1367 | 21% |
| Rb–S | 3.874 | 1 | 0.0098 | 0.0272 | 0.0522 | 0.0776 | 0.1160 | 0.1544 | 24% |
| Rb–S | 3.919 | 1 | 0.0086 | 0.0233 | 0.0444 | 0.0660 | 0.0985 | 0.1311 | 14% |
| Rb–S | 3.932 | 1 | 0.0088 | 0.0208 | 0.0393 | 0.0582 | 0.0869 | 0.1156 | 15% |
| Rb–S | 4.101 | 1 | 0.0333 | 0.1348 | 0.2672 | 0.4000 | 0.5996 | 0.7992 | −24% |
| Rb–S | 4.249 | 1 | 0.0079 | 0.0190 | 0.0358 | 0.0530 | 0.0790 | 0.1052 | 13% |
| Rb–S | 4.308 | 1 | 0.0127 | 0.0423 | 0.0823 | 0.1228 | 0.1837 | 0.2447 | −11% |
| Rb–S | 4.311 | 1 | 0.0104 | 0.0309 | 0.0595 | 0.0885 | 0.1323 | 0.1762 | 4% |
| Ag–S | 2.520 | 1 | 0.0032 | 0.0039 | 0.0059 | 0.0082 | 0.0119 | 0.0156 | 89% |
| Ag–S | 2.553 | 1 | 0.0036 | 0.0053 | 0.0086 | 0.0123 | 0.0179 | 0.0237 | 82% |
| Ag–S | 2.567 | 1 | 0.0038 | 0.0056 | 0.0092 | 0.0131 | 0.0192 | 0.0254 | 79% |
| Ag–S | 2.582 | 1 | 0.0038 | 0.0050 | 0.0079 | 0.0111 | 0.0162 | 0.0215 | 84% |
| Ag–S | 2.658 | 1 | 0.0051 | 0.0088 | 0.0154 | 0.0224 | 0.0331 | 0.0440 | 71% |
| Ag–S | 2.686 | 1 | 0.0048 | 0.0087 | 0.0154 | 0.0225 | 0.0333 | 0.0443 | 67% |
| Ag–S | 2.710 | 1 | 0.0053 | 0.0104 | 0.0187 | 0.0274 | 0.0407 | 0.0540 | 56% |
| Ag–S | 2.948 | 1 | 0.0058 | 0.0117 | 0.0213 | 0.0313 | 0.0466 | 0.0619 | 66% |
| Ag–S | 3.185 | 1 | 0.0062 | 0.0148 | 0.0276 | 0.0408 | 0.0608 | 0.0809 | 42% |
| Hg–S | 2.427 | 1 | 0.0021 | 0.0024 | 0.0032 | 0.0043 | 0.0061 | 0.0079 | 89% |
| Hg–S | 2.470 | 1 | 0.0025 | 0.0029 | 0.0042 | 0.0057 | 0.0082 | 0.0107 | 88% |
| Hg–S | 2.483 | 1 | 0.0024 | 0.0031 | 0.0046 | 0.0063 | 0.0091 | 0.0119 | 89% |
| Hg–S | 2.484 | 1 | 0.0023 | 0.0027 | 0.0038 | 0.0051 | 0.0073 | 0.0095 | 91% |
| Hg–S | 2.523 | 1 | 0.0027 | 0.0033 | 0.0049 | 0.0068 | 0.0099 | 0.0130 | 87% |
| Hg–S | 2.540 | 1 | 0.0028 | 0.0034 | 0.0050 | 0.0069 | 0.0100 | 0.0132 | 86% |
| Hg–S | 2.897 | 1 | 0.0050 | 0.0099 | 0.0178 | 0.0262 | 0.0388 | 0.0516 | 52% |
| K–As | 3.571 | 1 | 0.0067 | 0.0134 | 0.0247 | 0.0364 | 0.0542 | 0.0720 | 49% |
| K–As | 3.718 | 1 | 0.0043 | 0.0062 | 0.0103 | 0.0149 | 0.0218 | 0.0289 | 73% |
| K–As | 3.772 | 1 | 0.0053 | 0.0082 | 0.0142 | 0.0206 | 0.0305 | 0.0404 | 61% |
| K–As | 3.806 | 1 | 0.0086 | 0.0199 | 0.0376 | 0.0558 | 0.0832 | 0.1107 | 29% |
| K–As | 3.854 | 1 | 0.0053 | 0.0081 | 0.0140 | 0.0204 | 0.0301 | 0.0399 | 60% |
| K–As | 3.906 | 1 | 0.0079 | 0.0184 | 0.0346 | 0.0513 | 0.0765 | 0.1018 | 44% |
| K–As | 3.914 | 1 | 0.0064 | 0.0119 | 0.0217 | 0.0319 | 0.0474 | 0.0630 | 45% |
| K–As | 3.978 | 1 | 0.0078 | 0.0189 | 0.0357 | 0.0529 | 0.0789 | 0.1050 | 34% |
| K–As | 4.131 | 1 | 0.0077 | 0.0173 | 0.0325 | 0.0480 | 0.0716 | 0.0953 | 34% |
| K–As | 4.176 | 1 | 0.0067 | 0.0135 | 0.0249 | 0.0367 | 0.0546 | 0.0726 | 40% |
| K–As | 4.235 | 1 | 0.0063 | 0.0123 | 0.0224 | 0.0330 | 0.0490 | 0.0652 | 49% |
| K–As | 4.249 | 1 | 0.0068 | 0.0141 | 0.0261 | 0.0385 | 0.0573 | 0.0763 | 35% |
| K–As | 4.284 | 1 | 0.0072 | 0.0151 | 0.0280 | 0.0413 | 0.0616 | 0.0819 | 39% |
| K–As | 4.353 | 1 | 0.0077 | 0.0168 | 0.0314 | 0.0464 | 0.0692 | 0.0920 | 41% |
| K–As | 4.406 | 1 | 0.0085 | 0.0191 | 0.0361 | 0.0535 | 0.0798 | 0.1062 | 23% |
| K–Ag | 3.401 | 1 | 0.0055 | 0.0112 | 0.0205 | 0.0302 | 0.0449 | 0.0597 | 52% |
| K–Hg | 3.677 | 1 | 0.0060 | 0.0137 | 0.0257 | 0.0380 | 0.0567 | 0.0754 | 45% |
| Rb–As | 4.059 | 1 | 0.0044 | 0.0085 | 0.0156 | 0.0230 | 0.0343 | 0.0456 | 53% |
| Rb–As | 4.078 | 1 | 0.0048 | 0.0099 | 0.0185 | 0.0273 | 0.0407 | 0.0541 | 53% |
| Rb–As | 4.103 | 1 | 0.0060 | 0.0154 | 0.0295 | 0.0438 | 0.0654 | 0.0871 | 34% |
| Rb–As | 4.121 | 1 | 0.0044 | 0.0085 | 0.0157 | 0.0231 | 0.0343 | 0.0456 | 61% |
| Rb–As | 4.200 | 1 | 0.0050 | 0.0106 | 0.0197 | 0.0292 | 0.0435 | 0.0579 | 39% |
| Rb–As | 4.212 | 1 | 0.0069 | 0.0188 | 0.0362 | 0.0538 | 0.0805 | 0.1072 | 42% |
| Rb–As | 4.217 | 1 | 0.0050 | 0.0110 | 0.0206 | 0.0304 | 0.0454 | 0.0604 | 48% |
| Rb–As | 4.302 | 1 | 0.0063 | 0.0167 | 0.0321 | 0.0477 | 0.0713 | 0.0949 | 33% |
| Rb–As | 4.305 | 1 | 0.0057 | 0.0142 | 0.0270 | 0.0400 | 0.0598 | 0.0796 | 32% |
| Rb–As | 4.323 | 1 | 0.0058 | 0.0138 | 0.0262 | 0.0390 | 0.0582 | 0.0774 | 33% |
| Rb–As | 4.424 | 1 | 0.0067 | 0.0183 | 0.0353 | 0.0525 | 0.0785 | 0.1045 | 35% |
| Rb–As | 4.461 | 1 | 0.0082 | 0.0247 | 0.0480 | 0.0716 | 0.1071 | 0.1426 | 27% |
| Rb–As | 4.577 | 1 | 0.0079 | 0.0232 | 0.0450 | 0.0671 | 0.1003 | 0.1336 | 18% |
| Rb–As | 4.672 | 1 | 0.0071 | 0.0202 | 0.0391 | 0.0582 | 0.0870 | 0.1159 | 23% |
| Rb–As | 4.760 | 1 | 0.0065 | 0.0175 | 0.0335 | 0.0499 | 0.0746 | 0.0993 | 25% |
| Rb–As | 4.863 | 1 | 0.0069 | 0.0194 | 0.0375 | 0.0558 | 0.0834 | 0.1111 | 30% |
| Rb–As | 4.877 | 1 | 0.0082 | 0.0251 | 0.0488 | 0.0727 | 0.1088 | 0.1450 | 11% |
| Rb–As | 4.929 | 1 | 0.0104 | 0.0366 | 0.0719 | 0.1074 | 0.1608 | 0.2143 | 5% |
| Rb–As | 4.995 | 1 | 0.0050 | 0.0114 | 0.0214 | 0.0317 | 0.0473 | 0.0630 | 41% |
| Rb–As | 5.035 | 1 | 0.0064 | 0.0172 | 0.0331 | 0.0492 | 0.0736 | 0.0980 | 12% |
| Rb–As | 5.050 | 1 | 0.0057 | 0.0140 | 0.0266 | 0.0395 | 0.0590 | 0.0785 | 35% |
| Rb–As | 5.105 | 1 | 0.0058 | 0.0142 | 0.0271 | 0.0402 | 0.0600 | 0.0798 | 24% |
| Rb–Ag | 3.488 | 1 | 0.0051 | 0.0113 | 0.0214 | 0.0318 | 0.0474 | 0.0631 | 60% |
| Rb–Ag | 3.826 | 1 | 0.0079 | 0.0239 | 0.0465 | 0.0695 | 0.1040 | 0.1385 | 30% |
| Rb–Ag | 4.110 | 1 | 0.0076 | 0.0230 | 0.0447 | 0.0667 | 0.0998 | 0.1330 | 26% |
| Rb–Ag | 4.171 | 1 | 0.0066 | 0.0188 | 0.0364 | 0.0543 | 0.0812 | 0.1082 | 19% |
| Rb–Hg | 3.671 | 1 | 0.0044 | 0.0110 | 0.0210 | 0.0312 | 0.0466 | 0.0621 | 55% |
| Rb–Hg | 4.390 | 1 | 0.0066 | 0.0201 | 0.0392 | 0.0585 | 0.0876 | 0.1167 | 25% |

Where a shell is narrow, a measurement sees its thermal σ² and the static variance of its lengths added together. By kind, and split at any gap of over 0.2 Å, these are:

| Pair | Contacts in the primitive cell | Mean length (Å) | Static variance (Å²) | Thermal σ² at 20 K (Å²) | At 300 K | Range of lengths (Å) | Range of σ² at 300 K |
| --- | --- | --- | --- | --- | --- | --- | --- |
| S–S | 11 | 2.067 | 0.0000 | 0.0021 | 0.0026 | 2.058 to 2.074 | 0.0025 to 0.0027 |
| K–S | 30 | 3.333 | 0.0393 | 0.0076 | 0.0358 | 2.978 to 3.833 | 0.0143 to 0.0703 |
| As–S | 36 | 2.260 | 0.0028 | 0.0021 | 0.0032 | 2.155 to 2.337 | 0.0023 to 0.0043 |
| Rb–S | 40 | 3.612 | 0.0788 | 0.0081 | 0.0551 | 3.265 to 4.311 | 0.0172 to 0.4000 |
| Ag–S from 2.52 Å | 7 | 2.611 | 0.0046 | 0.0042 | 0.0167 | 2.520 to 2.710 | 0.0082 to 0.0274 |
| Ag–S from 2.95 Å | 1 | 2.948 | 0.0000 | 0.0058 | 0.0313 | 2.948 to 2.948 | 0.0313 to 0.0313 |
| Ag–S from 3.19 Å | 1 | 3.185 | 0.0000 | 0.0062 | 0.0408 | 3.185 to 3.185 | 0.0408 to 0.0408 |
| Hg–S from 2.43 Å | 6 | 2.488 | 0.0013 | 0.0025 | 0.0059 | 2.427 to 2.540 | 0.0043 to 0.0069 |
| Hg–S from 2.90 Å | 1 | 2.897 | 0.0000 | 0.0050 | 0.0262 | 2.897 to 2.897 | 0.0262 to 0.0262 |
| K–As | 15 | 4.024 | 0.0612 | 0.0069 | 0.0388 | 3.571 to 4.406 | 0.0149 to 0.0558 |
| K–Ag | 1 | 3.401 | 0.0000 | 0.0055 | 0.0302 | 3.401 to 3.401 | 0.0302 to 0.0302 |
| K–Hg | 1 | 3.677 | 0.0000 | 0.0060 | 0.0380 | 3.677 to 3.677 | 0.0380 to 0.0380 |
| Rb–As | 22 | 4.530 | 0.1265 | 0.0063 | 0.0479 | 4.059 to 5.105 | 0.0230 to 0.1074 |
| Rb–Ag from 3.49 Å | 1 | 3.488 | 0.0000 | 0.0051 | 0.0318 | 3.488 to 3.488 | 0.0318 to 0.0318 |
| Rb–Ag from 3.83 Å | 1 | 3.826 | 0.0000 | 0.0079 | 0.0695 | 3.826 to 3.826 | 0.0695 to 0.0695 |
| Rb–Ag from 4.11 Å | 2 | 4.141 | 0.0009 | 0.0071 | 0.0605 | 4.110 to 4.171 | 0.0543 to 0.0667 |
| Rb–Hg from 3.67 Å | 1 | 3.671 | 0.0000 | 0.0044 | 0.0312 | 3.671 to 3.671 | 0.0312 to 0.0312 |
| Rb–Hg from 4.39 Å | 1 | 4.390 | 0.0000 | 0.0066 | 0.0585 | 4.390 to 4.390 | 0.0585 to 0.0585 |

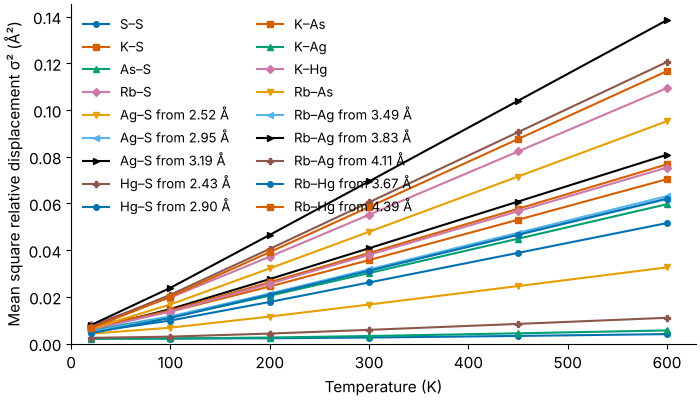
The mean σ² of each kind of near contact in S5. A stiff bond has a small value that rises slowly.

#### Pair distribution

Every pair within 13.5 Å adds a Gaussian of variance σ² at its distance. With ρᵢⱼ(r) the pairs of two elements per Å and per atom, each counted from both of its atoms, ρ the atoms per Å³ and w an element's weight, G(r) = Σ wᵢ·wⱼ·ρᵢⱼ(r)/(⟨w⟩²·r) − 4πr·ρ. Here ρ = 1/25.991. For X-rays w is taken as the atomic number, and for neutrons it is the natural element's scattering length in pymatgen's table. At 300 K, in 1/Å²:

| r (Å) | X-rays | neutrons |
| --- | --- | --- |
| 1.20 | −0.58 | −0.58 |
| 1.30 | −0.63 | −0.63 |
| 1.40 | −0.68 | −0.68 |
| 1.50 | −0.73 | −0.73 |
| 1.60 | −0.77 | −0.77 |
| 1.70 | −0.82 | −0.82 |
| 1.80 | −0.87 | −0.87 |
| 1.90 | −0.92 | −0.92 |
| 2.00 | −0.70 | −0.70 |
| 2.10 | −0.17 | −0.15 |
| 2.20 | 0.74 | 0.90 |
| 2.30 | 1.18 | 1.36 |
| 2.40 | −0.05 | −0.12 |
| 2.50 | −0.10 | −0.30 |
| 2.60 | −0.58 | −0.73 |
| 2.70 | −0.99 | −1.07 |
| 2.80 | −1.11 | −1.16 |
| 2.90 | −1.09 | −1.13 |
| 3.00 | −0.90 | −0.91 |
| 3.10 | −0.42 | −0.41 |
| 3.20 | 0.31 | 0.33 |
| 3.30 | 0.94 | 0.96 |
| 3.40 | 1.17 | 1.17 |
| 3.50 | 1.09 | 1.05 |
| 3.60 | 0.90 | 0.83 |
| 3.70 | 0.73 | 0.66 |
| 3.80 | 0.59 | 0.54 |
| 3.90 | 0.54 | 0.54 |
| 4.00 | 0.59 | 0.64 |
| 4.10 | 0.55 | 0.64 |
| 4.20 | 0.28 | 0.37 |
| 4.30 | −0.09 | −0.01 |
| 4.40 | −0.38 | −0.32 |
| 4.50 | −0.57 | −0.55 |
| 4.60 | −0.67 | −0.67 |
| 4.70 | −0.68 | −0.70 |
| 4.80 | −0.63 | −0.67 |
| 4.90 | −0.53 | −0.57 |
| 5.00 | −0.34 | −0.38 |
| 5.10 | −0.21 | −0.24 |
| 5.20 | −0.17 | −0.18 |
| 5.30 | −0.07 | −0.07 |
| 5.40 | 0.03 | 0.05 |
| 5.50 | 0.07 | 0.10 |
| 5.60 | 0.06 | 0.10 |
| 5.70 | 0.06 | 0.10 |
| 5.80 | 0.05 | 0.10 |
| 5.90 | 0.06 | 0.10 |
| 6.00 | 0.07 | 0.12 |
| 6.10 | 0.05 | 0.10 |
| 6.20 | −0.01 | 0.04 |
| 6.30 | −0.07 | −0.02 |
| 6.40 | −0.08 | −0.03 |
| 6.50 | −0.05 | −0.01 |
| 6.60 | 0.00 | 0.02 |
| 6.70 | 0.05 | 0.05 |
| 6.80 | 0.13 | 0.11 |
| 6.90 | 0.23 | 0.20 |
| 7.00 | 0.28 | 0.25 |
| 7.10 | 0.24 | 0.22 |
| 7.20 | 0.15 | 0.13 |
| 7.30 | 0.10 | 0.06 |
| 7.40 | 0.13 | 0.05 |
| 7.50 | 0.16 | 0.06 |
| 7.60 | 0.13 | 0.03 |
| 7.70 | 0.06 | −0.03 |
| 7.80 | −0.02 | −0.10 |
| 7.90 | −0.08 | −0.14 |
| 8.00 | −0.11 | −0.16 |

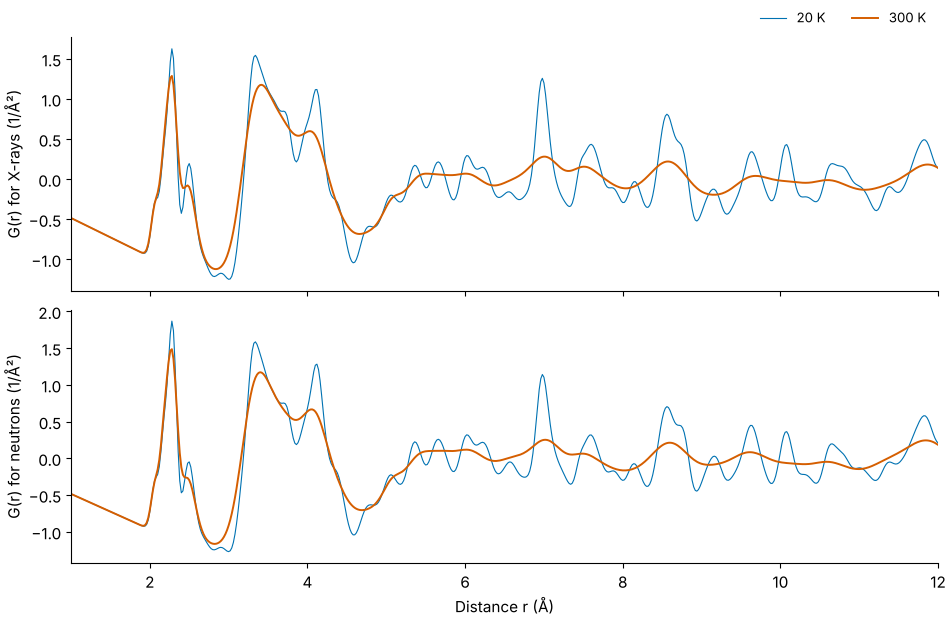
The reduced pair distribution function of S5 at 20 and 300 K, weighted for X-rays and for neutrons. The peaks' widths come from harmonic vibration alone, with no instrument's blur.

#### Kinetic energies and isotopes

An atom's kinetic energy K is half of its share of every mode's energy, and its mean force constant is its mass times its mean square angular frequency. K exceeds the classical 3kT/2 by an amount that, when hot, goes as the force constant over the mass, so among one element's sites the stiffest draws the heavy isotopes most. Modes too soft to count elsewhere are given their classical energy here. For a nominal isotope one unit heavier than the element's mean mass m, whether or not it has one, ln β = (K/kT − 3/2)/(m + 1), to first order in the mass. For the first site below at 300 K that is (43.000/25.852 − 1.5)/(32.06 + 1) = 4.94×10⁻³. Between two phases at equilibrium the difference of their 1000 ln β is the vibrational part of the fractionation, per thousand. In the heaviest elements the nucleus's size matters more.

| Element | Atoms | Nearest neighbour (Å) | K at 20 K (meV) | K at 300 K | K at 600 K | Force constant (N/m) | 1000 ln β at 300 K | At 600 K |
| --- | --- | --- | --- | --- | --- | --- | --- | --- |
| S | 1 | 2.189 | 19.560 | 43.000 | 79.740 | 112 | 4.94 | 1.28 |
| S | 1 | 2.195 | 20.385 | 43.328 | 79.907 | 121 | 5.32 | 1.38 |
| S | 1 | 2.071 | 23.369 | 44.858 | 80.736 | 164 | 7.11 | 1.86 |
| S | 1 | 2.066 | 23.279 | 44.750 | 80.680 | 161 | 6.99 | 1.83 |
| S | 1 | 2.237 | 21.063 | 43.329 | 79.898 | 120 | 5.32 | 1.37 |
| S | 1 | 2.170 | 19.263 | 43.297 | 79.907 | 121 | 5.29 | 1.38 |
| S | 1 | 2.072 | 22.528 | 44.401 | 80.492 | 152 | 6.58 | 1.72 |
| S | 1 | 2.072 | 23.109 | 44.658 | 80.628 | 159 | 6.88 | 1.80 |
| S | 1 | 2.066 | 22.326 | 44.510 | 80.557 | 155 | 6.71 | 1.76 |
| S | 1 | 2.058 | 23.629 | 44.831 | 80.724 | 164 | 7.08 | 1.85 |
| S | 1 | 2.071 | 22.956 | 44.570 | 80.579 | 156 | 6.78 | 1.77 |
| S | 1 | 2.058 | 23.349 | 44.979 | 80.809 | 168 | 7.25 | 1.90 |
| S | 1 | 2.192 | 21.260 | 43.541 | 80.019 | 127 | 5.57 | 1.44 |
| S | 1 | 2.155 | 18.219 | 42.884 | 79.695 | 110 | 4.80 | 1.25 |
| S | 1 | 2.064 | 22.638 | 44.624 | 80.617 | 158 | 6.84 | 1.79 |
| S | 1 | 2.074 | 22.767 | 44.516 | 80.553 | 155 | 6.71 | 1.75 |
| S | 1 | 2.221 | 20.999 | 43.550 | 80.020 | 127 | 5.58 | 1.44 |
| S | 1 | 2.194 | 19.889 | 43.131 | 79.806 | 116 | 5.09 | 1.32 |
| S | 1 | 2.062 | 23.381 | 44.905 | 80.767 | 166 | 7.17 | 1.88 |
| S | 1 | 2.062 | 22.450 | 44.518 | 80.562 | 155 | 6.72 | 1.76 |
| S | 1 | 2.074 | 22.152 | 44.303 | 80.442 | 149 | 6.46 | 1.69 |
| S | 1 | 2.276 | 20.973 | 43.304 | 79.881 | 119 | 5.30 | 1.36 |
| S | 1 | 2.064 | 22.883 | 44.672 | 80.640 | 159 | 6.90 | 1.80 |
| S | 1 | 2.256 | 22.817 | 43.965 | 80.227 | 137 | 6.07 | 1.56 |
| S | 1 | 2.156 | 18.512 | 43.049 | 79.781 | 115 | 5.00 | 1.30 |
| S | 1 | 2.156 | 18.452 | 43.060 | 79.790 | 115 | 5.01 | 1.31 |
| S | 1 | 2.071 | 23.041 | 44.547 | 80.566 | 155 | 6.75 | 1.76 |
| S | 1 | 2.071 | 22.655 | 44.565 | 80.581 | 156 | 6.77 | 1.77 |
| S | 1 | 2.251 | 20.878 | 43.435 | 79.958 | 123 | 5.45 | 1.41 |
| S | 1 | 2.190 | 20.418 | 43.278 | 79.882 | 120 | 5.27 | 1.36 |
| S | 1 | 2.064 | 23.705 | 44.660 | 80.624 | 158 | 6.88 | 1.79 |
| S | 1 | 2.064 | 22.487 | 44.562 | 80.585 | 157 | 6.77 | 1.77 |
| S | 1 | 2.071 | 22.674 | 44.540 | 80.566 | 155 | 6.74 | 1.76 |
| S | 1 | 2.063 | 23.386 | 44.753 | 80.681 | 161 | 6.99 | 1.83 |
| S | 1 | 2.071 | 22.556 | 44.539 | 80.567 | 155 | 6.74 | 1.76 |
| S | 1 | 2.063 | 23.146 | 44.751 | 80.683 | 162 | 6.99 | 1.83 |
| K | 1 | 2.978 | 11.269 | 40.053 | 78.199 | 40 | 1.23 | 0.31 |
| K | 1 | 3.175 | 8.916 | 39.542 | 77.940 | 24 | 0.74 | 0.19 |
| K | 1 | 3.117 | 9.100 | 39.618 | 77.978 | 26 | 0.81 | 0.20 |
| K | 1 | 3.170 | 9.838 | 39.703 | 78.021 | 29 | 0.89 | 0.22 |
| As | 1 | 2.195 | 16.124 | 42.184 | 79.316 | 212 | 1.74 | 0.45 |
| As | 1 | 2.170 | 16.535 | 42.290 | 79.374 | 219 | 1.79 | 0.46 |
| As | 1 | 2.237 | 15.793 | 41.911 | 79.171 | 194 | 1.60 | 0.41 |
| As | 1 | 2.189 | 16.007 | 42.150 | 79.301 | 210 | 1.72 | 0.44 |
| As | 1 | 2.155 | 15.914 | 42.192 | 79.324 | 213 | 1.74 | 0.45 |
| As | 1 | 2.194 | 15.857 | 41.884 | 79.157 | 192 | 1.58 | 0.41 |
| As | 1 | 2.221 | 16.382 | 42.104 | 79.273 | 206 | 1.69 | 0.44 |
| As | 1 | 2.192 | 16.345 | 42.243 | 79.349 | 216 | 1.77 | 0.46 |
| As | 1 | 2.156 | 15.813 | 42.142 | 79.299 | 210 | 1.71 | 0.44 |
| As | 1 | 2.190 | 16.237 | 42.165 | 79.306 | 210 | 1.73 | 0.45 |
| As | 1 | 2.251 | 16.115 | 41.988 | 79.211 | 199 | 1.64 | 0.42 |
| As | 1 | 2.156 | 15.817 | 42.151 | 79.304 | 210 | 1.72 | 0.45 |
| Rb | 1 | 3.352 | 5.369 | 39.038 | 77.686 | 18 | 0.12 | 0.03 |
| Rb | 1 | 3.271 | 6.235 | 39.147 | 77.741 | 25 | 0.16 | 0.04 |
| Rb | 1 | 3.280 | 6.665 | 39.198 | 77.767 | 29 | 0.19 | 0.05 |
| Rb | 1 | 3.265 | 6.752 | 39.198 | 77.767 | 29 | 0.19 | 0.05 |
| Ag | 1 | 2.520 | 6.963 | 39.329 | 77.834 | 48 | 0.20 | 0.05 |
| Ag | 1 | 2.553 | 6.386 | 39.254 | 77.796 | 41 | 0.17 | 0.04 |
| Hg | 1 | 2.483 | 5.910 | 39.255 | 77.797 | 77 | 0.09 | 0.02 |
| Hg | 1 | 2.427 | 6.697 | 39.423 | 77.884 | 105 | 0.12 | 0.03 |

### Limits

As a test, six supercells were drawn from the harmonic phonons' own distribution of displacements, with zero-point motion. This is the rms force that the harmonic constants miss in them, as a share of the whole, at the first of 100, 300 and 600 K where it passes 40%. The test's supercell is smaller than the phonons', and has harmonic constants of its own. A large share need not shift an element's mean frequency much.

| T (K) | All atoms of S5 | S | K | As | Rb | Ag | Hg |
| --- | --- | --- | --- | --- | --- | --- | --- |
| 300 | 33% | 33% | 41% | 29% | 57% | 54% | 38% |
| 600 | 46% | 45% | 53% | 38% | 76% | 67% | 60% |

The motion is harmonic, so the peaks are symmetric. These values have no error bar of their own. In S5 46% of the rms force at 600 K isn't harmonic, so its values at that temperature and above are rough. For Rb in S5 57% of the rms force isn't harmonic at 300 K, so that element's motion is rough from there. No separate long-range electric term is added to the phonons, so the splitting of longitudinal from transverse optical modes is missing at Γ and rough near it. The K–S shell has no clear end, as the next distance after 3.833 Å is 4.017 Å. The Rb–S shell has no clear end, as the next distance after 4.311 Å is 4.562 Å. Neutrons are strongly absorbed by natural Hg, and that absorption is left out.

## Optical properties of K2Rb2AgHgAs6S18 in polymorph S5

It is one ordered structure, in space group P1.

#### Set-up

The cell has 60 atoms, and these vectors in Å, which fix the axes x, y and z and all fractional coordinates: a₁ = (7.0401, -0.0214, 0.0010); a₂ = (2.0541, 14.9392, 0.0095); a₃ = (0.0274, 1.0423, 15.0132). The ground state is that of r²SCAN+rVV10 in VASP, at 600 eV on a 3×1×1 mesh, with 546 valence electrons.

```
       N       E                     dE             d eps       ncg     rms          rms(c)
DAV:   1    -0.711297625087E+03   -0.71130E+03   -0.17616E+01  1808   0.236E+01    0.754E+00
DAV:   2    -0.710924929902E+03    0.37270E+00   -0.38857E+00  1936   0.127E+01    0.154E+01
DAV:   3    -0.710927543614E+03   -0.26137E-02   -0.66071E-01  2256   0.223E+00    0.113E+01
DAV:   4    -0.710915293179E+03    0.12250E-01   -0.10010E-01  2568   0.941E-01    0.275E+00
DAV:   5    -0.710880402557E+03    0.34891E-01   -0.22549E-01  2152   0.423E+00    0.350E+00
DAV:   6    -0.710895286382E+03   -0.14884E-01   -0.17862E-01  1968   0.878E-01    0.269E+00
DAV:   7    -0.710888415966E+03    0.68704E-02   -0.16288E-02  2336   0.937E-01    0.211E+00
DAV:   8    -0.710888252285E+03    0.16368E-03   -0.10634E-02  2256   0.239E-01    0.107E+00
DAV:   9    -0.710887629034E+03    0.62325E-03   -0.10402E-03  2256   0.191E-01    0.413E-01
DAV:  10    -0.710887429221E+03    0.19981E-03   -0.10654E-03  2016   0.106E-01    0.232E-01
DAV:  11    -0.710887342332E+03    0.86889E-04   -0.26479E-04  1832   0.798E-02    0.138E-01
DAV:  12    -0.710887285398E+03    0.56935E-04   -0.21427E-04  1440   0.870E-02    0.941E-02
DAV:  13    -0.710887282867E+03    0.25307E-05   -0.15759E-04  1344   0.521E-02
   1 F= -.71088728E+03 E0= -.71088728E+03  d E =-.160087E-78
```

Its density was then held while many empty bands were found on other meshes. ε₂ is the sum of the squared dipoles of all the vertical transitions at each energy, broadened by Gaussians of 0.1 eV, since tetrahedra need too much memory in so large a cell. This treats electrons and holes as independent, so it has no excitons, no local fields and no transitions that need a phonon. These are the optical run's main settings.

```
ENCUT = 600
NBANDS = 704
ISMEAR = 0
SIGMA = 0.1
METAGGA = R2SCAN
LUSE_VDW = True
BPARAM = 11.95
CPARAM = 0.0093
ICHARG = 11
LOPTICS = True
OMEGAMAX = 120
NEDOS = 12001
CSHIFT = 1e-06
```

#### Convergence

On the 2×1×1 mesh VASP's real part begins with the static tensor:

```
  frequency dependent      REAL DIELECTRIC FUNCTION (independent particle, no local field effects) density-density
     E(ev)        X           Y           Z
    0.000000    6.145435    6.483654    6.074253
```

On the 3×2×2 mesh VASP's real part begins with the static tensor:

```
  frequency dependent      REAL DIELECTRIC FUNCTION (independent particle, no local field effects) density-density
     E(ev)        X           Y           Z
    0.000000    6.129625    6.406150    6.064910
```

| Mesh | Distinct points | Bands | Complete to (eV) | Least direct gap (eV) | ε₁(0) along x | Along y | Along z | Mean |
| --- | --- | --- | --- | --- | --- | --- | --- | --- |
| 2×1×1 | 2 | 704 | 21.22 | 1.582 | 6.144 | 6.482 | 6.073 | 6.233 |
| 3×2×2 | 8 | 704 | 21.22 | 1.582 | 6.128 | 6.404 | 6.064 | 6.199 |

A run is complete up to its top band's lowest level, measured from the valence top. VASP rounds the number of bands up to suit its processors, so two meshes can have unlike numbers. The finer mesh is the one used from here on. As a check, the static limit was also summed directly from the dipoles at the mesh's points, as ε = 1 + (8π e²/V) Σ w r²/ΔE, where r² is the squared dipole as a mean over x, y and z, with e² = 14.400 eV Å, V = 1579.58 Å³ and w each point's weight with its spins. That gives 6.199, against 6.200 from VASP. Up to 19 eV, where both runs are complete, this sum is 6.137 on the coarser mesh and 6.102 on the finer. The table shows how this sum and the oscillator strengths build up with the transitions' energy.

| Up to (eV) | ε₁(0) so far | Electrons' worth of strength |
| --- | --- | --- |
| 2 | 1.027 | 0.10 |
| 3 | 1.470 | 3.76 |
| 4 | 2.534 | 18.80 |
| 5 | 3.388 | 38.53 |
| 6 | 3.972 | 58.51 |
| 7 | 4.463 | 82.32 |
| 8 | 4.897 | 110.28 |
| 9 | 5.300 | 143.43 |
| 10 | 5.554 | 169.52 |
| 12 | 5.824 | 206.29 |
| 14 | 5.962 | 232.59 |
| 16 | 6.028 | 249.31 |
| 18 | 6.080 | 266.41 |
| 20 | 6.123 | 284.26 |
| 22 | 6.155 | 300.60 |
| 24 | 6.177 | 313.66 |
| 26 | 6.187 | 320.85 |
| 28 | 6.192 | 324.78 |
| 30 | 6.194 | 327.01 |
| all | 6.199 | 336.86 |

A complete set of bands would give about the cell's 546 electrons, so 209 are missing, all in transitions above 21.22 eV. One electron's strength at the energy ΔE adds (4π e² ħ²/mV)/ΔE² = 0.87 eV²/ΔE² to the static permittivity. So the permittivity here is too low, by at most 209 × 0.87/21.22² = 0.41, and by less as far as those transitions lie higher.

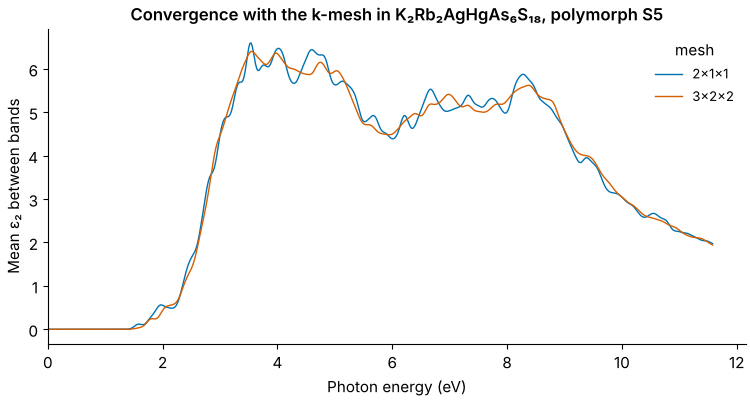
The mean ε₂ of transitions between bands on each k-mesh, as calculated, with no shift and no further smoothing.

#### The gap

The band edges were sought on the finer mesh and in a further run at the held density, at Γ and at the band edges' own points. These are VASP's levels in eV round the gap, where the edges and the least direct gap lie.

```
 k-point     1 :       0.0000    0.0000    0.0000
  band No.  band energies     occupation
    272       2.2259      2.00000
    273       2.4202      2.00000
    274       4.0020      0.00000
    275       4.4226      0.00000
```

So r²SCAN+rVV10 has the valence top at Γ and the conduction bottom at Γ, and its gap is 4.0020 − 2.4202 = 1.582 eV. The least direct gap is 1.582 eV, at Γ.

A semilocal functional tends to make gaps too narrow, so the levels were calculated again in the hybrid HSE06. A gap needs fewer k-points than a spectrum does. It was run at 500 eV on a 3×1×1 mesh, with the band edges' own points added at no weight where the mesh lacks them. r²SCAN was run first with the same settings and no rVV10, to give the starting orbitals and a gap to compare with.

```
 k-point     1 :       0.0000    0.0000    0.0000
  band No.  band energies     occupation
    272       2.2481      2.00000
    273       2.4405      2.00000
    274       4.0354      0.00000
    275       4.4565      0.00000
```

Its gap is 4.0354 − 2.4405 = 1.595 eV, and its least direct gap among these few points 1.595 eV. The hybrid then took these settings and cycles.

```
ENCUT = 500
NBANDS = 320
GGA = PE
LHFCALC = True
HFSCREEN = 0.20787
PRECFOCK = Fast
```

```
       N       E                     dE             d eps       ncg     rms          rms(c)
DAV:   1    -0.305010154649E+03   -0.30501E+03   -0.19638E+01  1584   0.162E+01    0.840E+00
DAV:   2    -0.305179848052E+03   -0.16969E+00   -0.13391E+00  1880   0.348E+00    0.925E+00
DAV:   3    -0.305153482787E+03    0.26365E-01   -0.10591E-01  2096   0.120E+00    0.734E+00
DAV:   4    -0.305133927682E+03    0.19555E-01   -0.34058E-02  1776   0.659E-01    0.582E+00
DAV:   5    -0.305125121677E+03    0.88060E-02   -0.85210E-03  1232   0.404E-01    0.435E+00
DAV:   6    -0.305120350844E+03    0.47708E-02   -0.45764E-03  1064   0.241E-01    0.332E+00
DAV:   7    -0.305117619465E+03    0.27314E-02   -0.15441E-03   808   0.174E-01    0.246E+00
DAV:   8    -0.305116104493E+03    0.15150E-02   -0.10214E-03   736   0.166E-01    0.183E+00
DAV:   9    -0.305115294655E+03    0.80984E-03   -0.88364E-04   736   0.149E-01    0.135E+00
DAV:  10    -0.305114881601E+03    0.41305E-03   -0.68545E-04   736   0.132E-01
   1 F= -.30511488E+03 E0= -.30511488E+03  d E =-.209363E-25
```

These are its levels at every point that was run.

```
 k-point     1 :       0.0000    0.0000    0.0000
  band No.  band energies     occupation
    272       1.8868      2.00000
    273       2.0879      2.00000
    274       4.3285      0.00000
    275       4.7294      0.00000
 k-point     2 :       0.3333    0.0000    0.0000
  band No.  band energies     occupation
    272       1.8521      2.00000
    273       2.0277      2.00000
    274       4.5046      0.00000
    275       4.8963      0.00000
```

The valence top lies at Γ and the conduction bottom at Γ, so the gap is 4.3285 − 2.0879 = 2.241 eV. Among these points the least direct gap is 2.241 eV, at Γ. At the same settings the hybrid thus changes the gap by +0.646 eV. Those settings, with no rVV10, a lower cutoff and fewer points, take the gap from r²SCAN+rVV10's 1.582 to 1.595 eV, which no error bar here covers. Against the gap of the spectrum's own bands, HSE06's lies 2.2406 − 1.5818 = 0.6588 eV higher. Moving all their empty levels up by that puts their least direct gap at 1.582 + 0.659 = 2.24 eV.

For an error bar both were run again on a 2×1×1 mesh. First r²SCAN, then HSE06:

```
 k-point     1 :       0.0000    0.0000    0.0000
  band No.  band energies     occupation
    272       2.2481      2.00000
    273       2.4407      2.00000
    274       4.0364      0.00000
    275       4.4568      0.00000
```

```
 k-point     1 :       0.0000    0.0000    0.0000
  band No.  band energies     occupation
    272       1.8867      2.00000
    273       2.0879      2.00000
    274       4.3295      0.00000
    275       4.7309      0.00000
```

Here the gaps are 4.0364 − 2.4407 = 1.596 eV and 4.3295 − 2.0879 = 2.242 eV, so the hybrid's change is +0.646 eV. HSE06's gaps on the two meshes differ by |2.2406 − 2.2416| = 0.0010 eV.

Heavy atoms' orbitals make up part of the band edges, so r²SCAN was also run with spinors and spin–orbit coupling, self-consistently on a 2×1×1 mesh with the band edges' own points added. These are the edges without the coupling, and then with it, where each level holds one electron.

```
 k-point     1 :       0.0000    0.0000    0.0000
  band No.  band energies     occupation
    272       2.1212      2.00000
    273       2.3138      2.00000
    274       3.9094      0.00000
    275       4.3299      0.00000
```

```
 k-point     1 :       0.0000    0.0000    0.0000
  band No.  band energies     occupation
    543       2.1257      1.00000
    544       2.1257      1.00000
    545       2.3163      1.00000
    546       2.3163      1.00000
    547       3.9066      0.00000
    548       3.9066      0.00000
    549       4.3250      0.00000
    550       4.3250      0.00000
```

The gap goes from 3.9094 − 2.3138 = 1.596 eV to 3.9066 − 2.3163 = 1.590 eV, a change of -0.005 eV. Added to HSE06's gap, that gives 2.24 eV. The spectrum below leaves the coupling out.

#### Which transitions are allowed

A transition's oscillator strength along an axis is f = ΔE |r|² / (ħ²/2m), with r the dipole between its two states, read from VASP's file WAVEDER. It is added up over degenerate levels, for one spin. ħ²/2m is 3.810 eV Å². Here and below, physical constants are CODATA's. V1 is the highest filled band and C1 the lowest empty one. Here a transition counts as allowed if f reaches 0.05 along some axis, as forbidden if it stays under 0.001, and as weak in between. These are the lowest at the points of the further run, among those from at most the 11 highest filled bands to at most the 7 lowest empty ones, with r²SCAN+rVV10's own energies.

At Γ:

| ΔE (eV) | From | To | r² along x, y, z (Å²) | f along x | f along y | f along z | Kind |
| --- | --- | --- | --- | --- | --- | --- | --- |
| 1.582 | V1 (S p 54%, Ag d 19% and As p 14%) | C1 (S p 33%, Hg s 28% and As p 13%) | 0.0121, 0.1568, 0.0019 | 0.0050 | 0.0651 | 0.0008 | allowed |
| 1.776 | V2 (S p 51% and Ag d 24%) | C1 (S p 33%, Hg s 28% and As p 13%) | 0.0557, 0.0807, 0.1387 | 0.0260 | 0.0376 | 0.0646 | allowed |
| 1.886 | V3 (S p 56%, Ag d 20% and As p 11%) | C1 (S p 33%, Hg s 28% and As p 13%) | 0.0805, 0.1153, 0.0102 | 0.0398 | 0.0571 | 0.0050 | allowed |
| 1.913 | V4 (S p 62%, As p 12% and Ag d 12%) | C1 (S p 33%, Hg s 28% and As p 13%) | 0.0333, 0.0716, 0.0033 | 0.0167 | 0.0360 | 0.0017 | weak |
| 1.957 | V5 (S p 66% and Ag d 17%) | C1 (S p 33%, Hg s 28% and As p 13%) | 0.0045, 0.0003, 0.0538 | 0.0023 | 0.0001 | 0.0276 | weak |
| 2.002 | V1 (S p 54%, Ag d 19% and As p 14%) | C2 (As p 53% and S p 24%) | 0.0000, 0.0358, 0.0001 | 0.0000 | 0.0188 | 0.0001 | weak |
| 2.016 | V6 (S p 73% and As p 12%) | C1 (S p 33%, Hg s 28% and As p 13%) | 0.1517, 0.0021, 0.0132 | 0.0803 | 0.0011 | 0.0070 | allowed |
| 2.075 | V7 (S p 62% and As p 18%) | C1 (S p 33%, Hg s 28% and As p 13%) | 0.0042, 0.0000, 0.0643 | 0.0023 | 0.0000 | 0.0350 | weak |
| 2.099 | V8 (S p 63% and As p 17%) | C1 (S p 33%, Hg s 28% and As p 13%) | 0.0366, 0.0233, 0.1822 | 0.0201 | 0.0129 | 0.1003 | allowed |
| 2.163 | V9 (S p 69% and As p 16%) | C1 (S p 33%, Hg s 28% and As p 13%) | 0.0129, 0.0177, 0.0013 | 0.0073 | 0.0101 | 0.0007 | weak |
| 2.188 | V10 (S p 66%, As p 15% and Ag d 10%) | C1 (S p 33%, Hg s 28% and As p 13%) | 0.0002, 0.0000, 0.0123 | 0.0001 | 0.0000 | 0.0070 | weak |
| 2.197 | V2 (S p 51% and Ag d 24%) | C2 (As p 53% and S p 24%) | 0.0076, 0.0061, 0.0407 | 0.0044 | 0.0035 | 0.0235 | weak |

The lowest transition, at Γ, goes from S p 54%, Ag d 19% and As p 14% to S p 33%, Hg s 28% and As p 13%. It is allowed, with f = 0.065 along y.

#### The spectrum

These are rows of VASP's imaginary part, every 0.1 eV and then every 0.5, on the 3×2×2 mesh, from just under the gap, before any shift.

```
  frequency dependent IMAGINARY DIELECTRIC FUNCTION (independent particle, no local field effects) density-density
     E(ev)      X         Y         Z
    1.300000    0.000001    0.000019    0.000000
    1.400000    0.000158    0.002055    0.000050
    1.500000    0.002424    0.031559    0.001820
    1.600000    0.007172    0.097659    0.017689
    1.700000    0.023934    0.276833    0.079217
    1.800000    0.082500    0.461569    0.169200
    1.900000    0.259959    0.324448    0.146491
    2.000000    0.665938    0.419888    0.217489
    2.100000    0.577663    0.594951    0.467993
    2.200000    0.382960    0.708713    0.634158
    2.300000    0.585003    0.997094    0.708483
    2.400000    0.897270    1.415077    1.060846
    2.500000    1.122758    1.681565    1.403187
    2.600000    1.715024    2.286432    1.558745
    2.700000    2.623593    3.412272    1.456186
    2.800000    3.650733    4.306503    1.586391
    2.900000    4.933527    5.241546    1.907325
    3.000000    5.812564    5.392431    2.229777
    3.100000    6.344742    5.681328    2.514513
    3.200000    6.733384    6.142221    2.973365
    3.300000    6.675833    6.732032    3.608163
    3.400000    6.888379    7.227430    4.061724
    3.500000    7.061970    7.524071    4.472582
    3.600000    7.099409    7.293625    4.656646
    3.700000    6.760173    7.271443    4.551889
    3.800000    6.253763    7.209302    4.896760
    3.900000    6.368014    7.120808    5.274669
    4.000000    6.693390    6.991120    5.362935
    4.100000    6.601481    6.571897    5.323892
    4.200000    6.068318    6.421071    5.603243
    4.300000    5.838405    6.262894    5.833550
    4.400000    5.680119    6.074758    5.986621
    4.500000    5.550058    6.107852    6.006706
    4.600000    5.518153    6.148056    6.006670
    4.700000    5.711001    6.377597    6.226970
    4.800000    5.566662    6.326284    6.429177
    4.900000    5.071016    6.218958    6.460302
    5.000000    4.700488    6.642322    6.453310
    5.100000    4.517616    6.822202    6.305625
    5.200000    4.553044    6.451586    5.870773
    5.300000    4.412909    5.853757    5.611770
    5.400000    4.173551    5.277256    5.456460
    5.500000    3.876869    4.761140    5.604007
    5.600000    3.761319    4.565855    5.807109
    5.700000    3.880360    4.254579    5.728039
    5.800000    3.711523    4.013580    5.784127
    5.900000    3.553982    3.951968    5.969633
    6.000000    3.643604    3.910877    5.970925
    6.100000    3.910103    3.805660    6.141561
    6.200000    4.165587    3.819671    6.328886
    6.300000    4.089024    3.973044    6.571467
    6.400000    4.310261    4.118320    6.520556
    6.500000    4.285928    4.104522    6.358159
    6.600000    4.236812    4.346351    6.669676
    6.700000    4.335267    4.421234    6.815759
    6.800000    4.473639    4.341514    6.804250
    6.900000    4.657570    4.333078    7.042186
    7.000000    4.639394    4.473887    7.110172
    7.100000    4.603547    4.406154    6.808912
    7.200000    4.555289    4.189303    6.649837
    7.300000    4.601986    4.256330    6.626693
    7.400000    4.615207    4.315046    6.288587
    7.500000    4.590379    4.330520    6.135733
    7.600000    4.646917    4.280490    6.095033
    7.700000    4.891398    4.314070    5.995653
    7.800000    5.204150    4.391676    5.937731
    7.900000    5.314422    4.436203    5.816417
    8.000000    5.431712    4.453715    5.926200
    8.100000    5.633895    4.456793    6.219595
    8.200000    5.660823    4.628587    6.326496
    8.300000    5.356093    4.878983    6.528162
    8.400000    5.130554    5.051759    6.630685
    8.500000    4.965613    5.035788    6.386036
    8.600000    4.882106    4.849077    6.297408
    8.700000    4.724749    4.618370    6.539316
    8.800000    4.600167    4.382140    6.736591
    8.900000    4.324967    4.284051    6.128551
    9.000000    4.168973    4.063034    5.535400
    9.100000    4.045557    3.852758    5.077547
    9.200000    3.953246    3.673842    4.694710
    9.300000    3.939242    3.660909    4.453252
    9.400000    3.841532    3.872619    4.261278
    9.500000    3.814358    3.844457    4.075801
    9.600000    3.611628    3.609961    3.846797
    9.700000    3.422584    3.455876    3.589751
    9.800000    3.351753    3.321112    3.323194
    9.900000    3.187165    3.260731    3.044236
   10.000000    3.069212    3.232762    2.848001
   10.100000    2.961704    3.158641    2.690085
   10.200000    2.941333    3.072571    2.532247
   10.300000    2.890209    2.865182    2.433124
   10.400000    2.815746    2.684432    2.385869
   10.500000    2.742979    2.662866    2.324051
   10.600000    2.693153    2.639305    2.263564
   10.700000    2.590388    2.600146    2.268342
   10.800000    2.490677    2.585241    2.176636
   10.900000    2.442319    2.557298    2.089933
   11.000000    2.361608    2.467986    2.021907
   11.100000    2.243616    2.344925    1.979407
   11.200000    2.189397    2.309815    1.912451
   11.300000    2.167553    2.274671    1.896132
   11.400000    2.183814    2.176990    1.879712
   11.500000    2.179418    2.050732    1.798100
   12.000000    1.924728    1.879734    1.502112
   12.500000    1.691053    1.710034    1.352429
   13.000000    1.508118    1.499798    1.207732
   13.500000    1.258024    1.324317    1.031670
   14.000000    1.099331    1.117464    0.875481
   14.500000    0.941095    0.991359    0.721555
   15.000000    0.837001    0.827501    0.591242
   15.500000    0.747363    0.729768    0.470334
   16.000000    0.743303    0.675218    0.430278
   16.500000    0.844571    0.775831    0.498892
   17.000000    0.825422    0.735171    0.540445
   17.500000    0.776261    0.718951    0.578134
   18.000000    0.763514    0.706056    0.598573
   18.500000    0.669498    0.678618    0.597164
   19.000000    0.705928    0.693321    0.586819
   19.500000    0.678397    0.701169    0.590916
   20.000000    0.589492    0.581188    0.526284
   20.500000    0.554873    0.557748    0.568307
   21.000000    0.517392    0.523490    0.528099
```

Every transition under 30 eV was moved up by the 0.659 eV that brings the gap to HSE06's, with its dipole kept, and ε₁ was found again. That takes the mean static permittivity from 6.20 to 5.61, with principal values from 5.45 to 5.84.

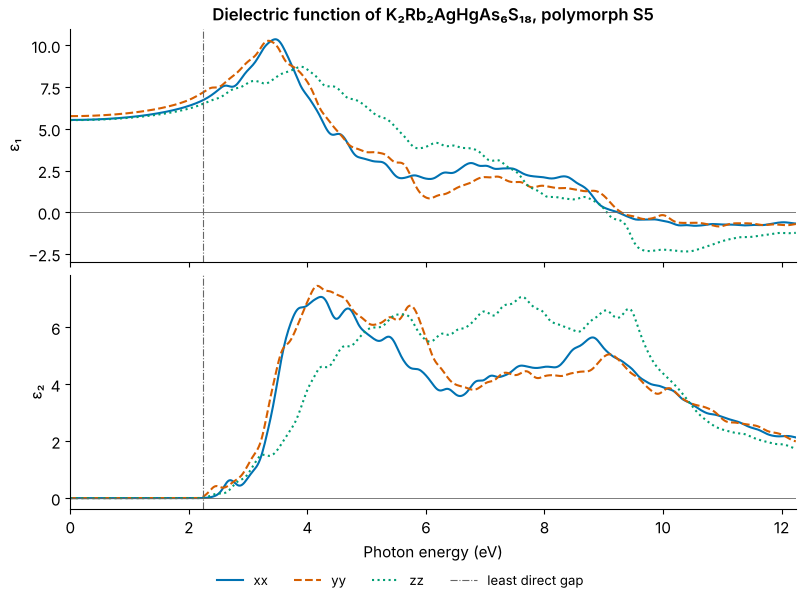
The real (top) and imaginary (bottom) diagonal parts of the dielectric tensor from independent transitions in r²SCAN+rVV10, moved up by 0.66 eV to HSE06's gap, smoothed by 0.05 eV.

The table gives the tensor that results, in the axes above, each value as a mean over 0.02 eV. The complex index is n + ik = √ε, the absorption coefficient is α = 4πk/λ, and the reflectance face on is |(√ε − 1)/(√ε + 1)|². In the table n, k and α are those of the mean of the tensor's diagonal, and R is the mean over its three principal polarisations.

| Energy (eV) | ε₁ xx | ε₁ yy | ε₁ zz | ε₁ xy | ε₁ xz | ε₁ yz | ε₂ xx | ε₂ yy | ε₂ zz | ε₂ xy | ε₂ xz | ε₂ yz | n | k | α (1/µm) | R (%) |
| --- | --- | --- | --- | --- | --- | --- | --- | --- | --- | --- | --- | --- | --- | --- | --- | --- |
| 0.0 | 5.53 | 5.76 | 5.52 | 0.08 | 0.00 | -0.13 | 0.00 | 0.00 | 0.00 | 0.00 | 0.00 | 0.00 | 2.368 | 0.000 | 0.00 | 16.5 |
| 0.5 | 5.57 | 5.81 | 5.56 | 0.08 | 0.00 | -0.13 | 0.00 | 0.00 | 0.00 | 0.00 | 0.00 | 0.00 | 2.376 | 0.000 | 0.00 | 16.6 |
| 1.0 | 5.70 | 5.95 | 5.66 | 0.08 | 0.00 | -0.14 | 0.00 | 0.00 | 0.00 | 0.00 | 0.00 | 0.00 | 2.402 | 0.000 | 0.00 | 17.0 |
| 1.3 | 5.83 | 6.09 | 5.77 | 0.09 | 0.00 | -0.15 | 0.00 | 0.00 | 0.00 | 0.00 | 0.00 | 0.00 | 2.428 | 0.000 | 0.00 | 17.4 |
| 1.4 | 5.88 | 6.15 | 5.81 | 0.09 | 0.00 | -0.15 | 0.00 | 0.00 | 0.00 | 0.00 | 0.00 | 0.00 | 2.439 | 0.000 | 0.00 | 17.5 |
| 1.5 | 5.94 | 6.22 | 5.86 | 0.09 | 0.00 | -0.16 | 0.00 | 0.00 | 0.00 | 0.00 | 0.00 | 0.00 | 2.451 | 0.000 | 0.00 | 17.7 |
| 1.6 | 6.01 | 6.30 | 5.92 | 0.10 | 0.00 | -0.16 | 0.00 | 0.00 | 0.00 | 0.00 | 0.00 | 0.00 | 2.465 | 0.000 | 0.00 | 17.9 |
| 1.7 | 6.09 | 6.38 | 5.98 | 0.10 | 0.00 | -0.17 | 0.00 | 0.00 | 0.00 | 0.00 | 0.00 | 0.00 | 2.480 | 0.000 | 0.00 | 18.1 |
| 1.8 | 6.17 | 6.48 | 6.05 | 0.10 | 0.01 | -0.17 | 0.00 | 0.00 | 0.00 | 0.00 | 0.00 | 0.00 | 2.497 | 0.000 | 0.00 | 18.3 |
| 1.9 | 6.27 | 6.59 | 6.12 | 0.11 | 0.01 | -0.18 | 0.00 | 0.00 | 0.00 | 0.00 | 0.00 | 0.00 | 2.516 | 0.000 | 0.00 | 18.6 |
| 2.0 | 6.38 | 6.73 | 6.21 | 0.11 | 0.01 | -0.19 | 0.00 | 0.00 | 0.00 | 0.00 | 0.00 | 0.00 | 2.537 | 0.000 | 0.00 | 18.9 |
| 2.1 | 6.50 | 6.90 | 6.32 | 0.11 | 0.01 | -0.20 | 0.00 | 0.00 | 0.00 | 0.00 | 0.00 | 0.00 | 2.564 | 0.000 | 0.00 | 19.2 |
| 2.2 | 6.65 | 7.10 | 6.44 | 0.11 | 0.02 | -0.22 | 0.00 | 0.00 | 0.00 | 0.00 | 0.00 | 0.00 | 2.594 | 0.000 | 0.00 | 19.7 |
| 2.3 | 6.83 | 7.33 | 6.59 | 0.07 | 0.04 | -0.26 | 0.01 | 0.13 | 0.03 | 0.01 | 0.01 | -0.01 | 2.630 | 0.011 | 0.26 | 20.1 |
| 2.4 | 7.06 | 7.51 | 6.75 | 0.06 | 0.04 | -0.27 | 0.04 | 0.39 | 0.12 | -0.06 | 0.05 | -0.11 | 2.666 | 0.034 | 0.83 | 20.6 |
| 2.5 | 7.35 | 7.45 | 6.83 | 0.11 | -0.02 | -0.15 | 0.13 | 0.43 | 0.17 | -0.11 | 0.07 | -0.09 | 2.685 | 0.045 | 1.14 | 20.9 |
| 2.6 | 7.64 | 7.74 | 7.03 | 0.19 | -0.03 | -0.20 | 0.43 | 0.34 | 0.16 | -0.17 | 0.04 | 0.01 | 2.734 | 0.056 | 1.48 | 21.6 |
| 2.7 | 7.51 | 8.06 | 7.31 | 0.34 | -0.06 | -0.27 | 0.70 | 0.50 | 0.30 | -0.10 | 0.04 | -0.03 | 2.763 | 0.091 | 2.48 | 22.0 |
| 2.8 | 7.58 | 8.31 | 7.44 | 0.29 | -0.09 | -0.24 | 0.46 | 0.64 | 0.57 | 0.03 | -0.01 | -0.05 | 2.791 | 0.100 | 2.83 | 22.3 |
| 2.9 | 8.10 | 8.69 | 7.51 | 0.23 | -0.10 | -0.28 | 0.43 | 0.80 | 0.65 | -0.03 | -0.07 | -0.01 | 2.848 | 0.110 | 3.24 | 23.1 |
| 3.0 | 8.55 | 9.06 | 7.79 | 0.27 | -0.02 | -0.32 | 0.73 | 1.18 | 0.84 | -0.12 | -0.18 | -0.05 | 2.914 | 0.157 | 4.78 | 24.0 |
| 3.1 | 8.88 | 9.29 | 7.89 | 0.40 | 0.14 | -0.34 | 0.99 | 1.54 | 1.20 | -0.21 | -0.10 | -0.03 | 2.955 | 0.210 | 6.59 | 24.6 |
| 3.2 | 9.48 | 9.77 | 7.81 | 0.70 | 0.08 | -0.42 | 1.29 | 1.83 | 1.52 | -0.25 | 0.03 | -0.13 | 3.014 | 0.256 | 8.31 | 25.4 |
| 3.3 | 10.04 | 10.33 | 7.67 | 1.07 | 0.03 | -0.33 | 2.09 | 2.74 | 1.51 | 0.06 | -0.05 | -0.14 | 3.076 | 0.343 | 11.47 | 26.3 |
| 3.4 | 10.32 | 10.24 | 7.90 | 1.09 | 0.11 | -0.43 | 2.98 | 3.78 | 1.48 | 0.56 | -0.07 | -0.06 | 3.111 | 0.441 | 15.21 | 27.0 |
| 3.5 | 10.41 | 9.97 | 8.18 | 0.94 | 0.19 | -0.53 | 4.18 | 4.72 | 1.70 | 0.92 | 0.00 | -0.15 | 3.137 | 0.563 | 19.97 | 27.8 |
| 3.6 | 9.87 | 9.17 | 8.36 | 0.64 | 0.15 | -0.61 | 5.34 | 5.38 | 2.04 | 1.28 | 0.11 | -0.27 | 3.099 | 0.686 | 25.02 | 28.2 |
| 3.7 | 9.10 | 8.83 | 8.45 | 0.18 | 0.10 | -0.60 | 6.06 | 5.44 | 2.35 | 1.37 | 0.10 | -0.42 | 3.060 | 0.755 | 28.30 | 28.3 |
| 3.8 | 8.30 | 8.64 | 8.63 | -0.06 | 0.09 | -0.62 | 6.59 | 5.90 | 2.67 | 1.36 | 0.15 | -0.49 | 3.036 | 0.832 | 32.06 | 28.7 |
| 3.9 | 7.43 | 8.32 | 8.76 | -0.58 | 0.06 | -0.65 | 6.72 | 6.41 | 3.22 | 1.46 | 0.14 | -0.73 | 2.999 | 0.909 | 35.92 | 29.1 |
| 4.0 | 7.00 | 7.83 | 8.56 | -1.07 | 0.01 | -0.45 | 6.75 | 6.90 | 3.85 | 0.90 | 0.24 | -1.00 | 2.961 | 0.985 | 39.94 | 29.4 |
| 4.1 | 6.44 | 7.19 | 8.29 | -0.90 | -0.15 | -0.15 | 6.95 | 7.39 | 4.19 | 0.38 | 0.13 | -1.01 | 2.905 | 1.063 | 44.18 | 29.5 |
| 4.2 | 5.87 | 6.25 | 7.94 | -0.67 | -0.02 | -0.07 | 7.08 | 7.48 | 4.64 | 0.28 | -0.02 | -0.99 | 2.824 | 1.134 | 48.25 | 29.4 |
| 4.3 | 5.11 | 5.78 | 7.51 | -0.61 | 0.06 | 0.10 | 7.03 | 7.26 | 4.58 | 0.32 | 0.13 | -1.04 | 2.731 | 1.152 | 50.22 | 28.9 |
| 4.4 | 4.58 | 5.30 | 7.59 | -0.73 | -0.05 | 0.26 | 6.51 | 7.28 | 4.66 | 0.32 | 0.16 | -1.08 | 2.673 | 1.150 | 51.31 | 28.5 |
| 4.5 | 4.73 | 4.89 | 7.48 | -0.84 | -0.11 | 0.61 | 6.21 | 7.13 | 5.05 | 0.08 | 0.10 | -1.09 | 2.653 | 1.156 | 52.74 | 28.4 |
| 4.6 | 4.62 | 4.49 | 7.10 | -0.71 | -0.05 | 0.97 | 6.56 | 7.08 | 5.38 | -0.25 | 0.01 | -0.73 | 2.620 | 1.210 | 56.41 | 28.8 |
| 4.7 | 4.01 | 4.00 | 6.78 | -0.26 | 0.11 | 0.89 | 6.72 | 6.84 | 5.30 | -0.28 | 0.08 | -0.28 | 2.542 | 1.237 | 58.91 | 28.5 |
| 4.8 | 3.37 | 3.85 | 6.78 | -0.17 | -0.01 | 0.71 | 6.37 | 6.49 | 5.45 | 0.15 | 0.34 | -0.12 | 2.485 | 1.228 | 59.76 | 27.9 |
| 4.9 | 3.27 | 3.73 | 6.59 | -0.56 | -0.27 | 0.57 | 5.95 | 6.38 | 5.70 | 0.22 | 0.19 | -0.05 | 2.455 | 1.224 | 60.80 | 27.6 |
| 5.0 | 3.17 | 3.57 | 6.30 | -0.66 | -0.20 | 0.51 | 5.78 | 6.18 | 5.92 | -0.08 | 0.03 | 0.00 | 2.421 | 1.231 | 62.39 | 27.3 |
| 5.1 | 3.05 | 3.61 | 5.97 | -0.51 | -0.09 | 0.38 | 5.63 | 6.06 | 6.00 | -0.22 | 0.03 | 0.09 | 2.394 | 1.232 | 63.68 | 26.9 |
| 5.2 | 3.03 | 3.56 | 5.74 | -0.46 | -0.07 | 0.20 | 5.49 | 6.13 | 5.99 | -0.22 | 0.16 | 0.03 | 2.375 | 1.236 | 65.13 | 26.8 |
| 5.3 | 3.00 | 3.51 | 5.66 | -0.41 | -0.24 | 0.16 | 5.61 | 6.22 | 6.07 | -0.27 | 0.22 | -0.14 | 2.374 | 1.257 | 67.51 | 27.1 |
| 5.4 | 2.55 | 3.19 | 5.45 | -0.46 | -0.36 | 0.29 | 5.71 | 6.41 | 6.33 | -0.29 | 0.06 | -0.23 | 2.337 | 1.316 | 72.04 | 27.8 |
| 5.5 | 2.09 | 2.93 | 5.03 | -0.34 | -0.30 | 0.41 | 5.37 | 6.22 | 6.46 | -0.54 | -0.03 | -0.14 | 2.263 | 1.329 | 74.09 | 27.5 |
| 5.6 | 2.02 | 3.02 | 4.68 | -0.07 | -0.34 | 0.37 | 4.89 | 6.36 | 6.45 | -0.47 | -0.11 | -0.08 | 2.233 | 1.321 | 74.98 | 27.0 |
| 5.7 | 2.11 | 2.53 | 4.28 | -0.02 | -0.20 | 0.43 | 4.61 | 6.81 | 6.45 | -0.39 | -0.23 | -0.08 | 2.194 | 1.357 | 78.41 | 27.2 |
| 5.8 | 2.24 | 1.73 | 3.84 | 0.08 | -0.09 | 0.52 | 4.53 | 6.71 | 6.11 | -0.29 | -0.11 | 0.09 | 2.116 | 1.367 | 80.39 | 27.0 |
| 5.9 | 2.12 | 1.12 | 3.83 | 0.03 | -0.20 | 0.31 | 4.52 | 6.21 | 5.74 | -0.16 | -0.06 | 0.30 | 2.041 | 1.345 | 80.44 | 26.6 |
| 6.0 | 2.01 | 0.86 | 3.90 | -0.02 | -0.23 | 0.08 | 4.32 | 5.63 | 5.54 | -0.17 | -0.21 | 0.18 | 1.986 | 1.300 | 79.03 | 25.7 |
| 6.1 | 1.98 | 0.81 | 4.11 | -0.04 | -0.14 | 0.07 | 4.05 | 5.01 | 5.47 | -0.17 | -0.26 | 0.03 | 1.957 | 1.238 | 76.54 | 24.6 |
| 6.2 | 2.16 | 1.04 | 4.19 | -0.05 | -0.04 | 0.12 | 3.77 | 4.68 | 5.70 | -0.20 | -0.31 | -0.02 | 1.972 | 1.195 | 75.11 | 23.7 |
| 6.3 | 2.41 | 1.05 | 3.97 | 0.00 | 0.07 | 0.18 | 3.81 | 4.44 | 5.81 | -0.24 | -0.22 | -0.06 | 1.972 | 1.189 | 75.92 | 23.5 |
| 6.4 | 2.33 | 1.20 | 3.97 | 0.05 | 0.07 | 0.22 | 3.85 | 4.13 | 5.69 | -0.21 | -0.16 | 0.02 | 1.963 | 1.161 | 75.34 | 22.8 |
| 6.5 | 2.39 | 1.42 | 4.00 | 0.09 | 0.11 | 0.16 | 3.63 | 3.98 | 5.90 | -0.21 | -0.11 | 0.00 | 1.976 | 1.139 | 75.05 | 22.3 |
| 6.6 | 2.68 | 1.58 | 3.84 | 0.14 | 0.09 | 0.20 | 3.57 | 3.93 | 5.95 | -0.13 | -0.03 | -0.02 | 1.991 | 1.126 | 75.30 | 22.0 |
| 6.7 | 2.92 | 1.68 | 3.86 | 0.07 | 0.01 | 0.22 | 3.72 | 3.87 | 6.02 | -0.08 | 0.05 | -0.03 | 2.020 | 1.123 | 76.25 | 22.1 |
| 6.8 | 2.96 | 1.86 | 3.79 | 0.09 | -0.16 | 0.27 | 4.06 | 3.78 | 6.20 | -0.15 | -0.03 | 0.05 | 2.045 | 1.145 | 78.88 | 22.5 |
| 6.9 | 2.74 | 2.06 | 3.65 | 0.19 | -0.06 | 0.20 | 4.14 | 3.87 | 6.47 | -0.08 | -0.16 | 0.06 | 2.050 | 1.177 | 82.31 | 23.0 |
| 7.0 | 2.82 | 2.12 | 3.27 | 0.16 | -0.07 | 0.25 | 4.14 | 4.05 | 6.60 | 0.03 | -0.12 | 0.06 | 2.046 | 1.205 | 85.48 | 23.4 |
| 7.1 | 2.67 | 2.07 | 3.04 | 0.07 | -0.07 | 0.22 | 4.35 | 4.09 | 6.41 | 0.12 | -0.26 | 0.13 | 2.023 | 1.224 | 88.10 | 23.7 |
| 7.2 | 2.58 | 2.17 | 3.17 | -0.07 | 0.13 | 0.18 | 4.23 | 4.20 | 6.44 | 0.07 | -0.31 | 0.16 | 2.032 | 1.220 | 89.05 | 23.6 |
| 7.3 | 2.63 | 2.03 | 2.96 | -0.02 | 0.27 | 0.07 | 4.29 | 4.42 | 6.80 | -0.09 | -0.19 | 0.16 | 2.037 | 1.270 | 93.93 | 24.5 |
| 7.4 | 2.64 | 1.83 | 2.64 | 0.11 | 0.31 | 0.11 | 4.36 | 4.39 | 6.79 | 0.03 | 0.00 | 0.03 | 2.008 | 1.290 | 96.75 | 24.8 |
| 7.5 | 2.60 | 1.80 | 2.50 | -0.06 | 0.20 | 0.21 | 4.56 | 4.30 | 6.88 | 0.11 | 0.13 | 0.13 | 2.004 | 1.309 | 99.53 | 25.1 |
| 7.6 | 2.38 | 1.83 | 2.16 | -0.04 | 0.16 | 0.12 | 4.68 | 4.38 | 7.12 | 0.03 | 0.16 | 0.23 | 1.990 | 1.355 | 104.37 | 25.8 |
| 7.7 | 2.22 | 1.63 | 1.62 | -0.15 | 0.01 | -0.03 | 4.63 | 4.50 | 6.99 | 0.12 | 0.32 | 0.25 | 1.936 | 1.387 | 108.25 | 26.2 |
| 7.8 | 2.15 | 1.45 | 1.41 | -0.27 | -0.29 | -0.14 | 4.58 | 4.30 | 6.73 | -0.07 | 0.18 | 0.12 | 1.888 | 1.377 | 108.89 | 26.0 |
| 7.9 | 2.13 | 1.58 | 1.28 | -0.18 | -0.26 | -0.17 | 4.57 | 4.19 | 6.64 | -0.22 | -0.10 | -0.07 | 1.879 | 1.365 | 109.33 | 25.7 |
| 8.0 | 2.09 | 1.59 | 0.97 | -0.03 | -0.11 | 0.00 | 4.62 | 4.30 | 6.53 | -0.30 | -0.20 | -0.23 | 1.861 | 1.384 | 112.22 | 26.0 |
| 8.1 | 2.01 | 1.51 | 0.90 | 0.13 | 0.01 | 0.20 | 4.61 | 4.32 | 6.18 | -0.20 | -0.16 | -0.19 | 1.834 | 1.374 | 112.78 | 25.9 |
| 8.2 | 2.05 | 1.44 | 0.92 | 0.11 | 0.05 | 0.30 | 4.58 | 4.31 | 6.14 | -0.07 | -0.14 | -0.04 | 1.829 | 1.370 | 113.83 | 25.9 |
| 8.3 | 2.16 | 1.45 | 0.84 | 0.08 | 0.14 | 0.25 | 4.73 | 4.27 | 6.04 | -0.07 | -0.03 | 0.10 | 1.832 | 1.369 | 115.18 | 25.9 |
| 8.4 | 2.13 | 1.44 | 0.80 | 0.10 | 0.00 | 0.15 | 5.02 | 4.37 | 5.97 | -0.02 | 0.08 | 0.11 | 1.841 | 1.390 | 118.37 | 26.4 |
| 8.5 | 1.86 | 1.37 | 0.75 | 0.04 | -0.06 | 0.14 | 5.28 | 4.40 | 5.89 | 0.04 | -0.04 | 0.06 | 1.828 | 1.420 | 122.33 | 27.0 |
| 8.6 | 1.64 | 1.31 | 0.86 | -0.02 | 0.01 | 0.21 | 5.33 | 4.45 | 5.82 | 0.04 | -0.07 | 0.07 | 1.820 | 1.429 | 124.53 | 27.1 |
| 8.7 | 1.44 | 1.24 | 0.94 | -0.08 | 0.07 | 0.22 | 5.52 | 4.44 | 6.06 | 0.00 | 0.00 | 0.17 | 1.828 | 1.461 | 128.79 | 27.7 |
| 8.8 | 1.03 | 1.30 | 0.73 | -0.11 | -0.05 | 0.12 | 5.68 | 4.50 | 6.27 | -0.04 | 0.10 | 0.21 | 1.816 | 1.510 | 134.64 | 28.7 |
| 8.9 | 0.52 | 1.25 | 0.56 | -0.12 | -0.18 | 0.11 | 5.56 | 4.75 | 6.39 | -0.14 | 0.01 | 0.18 | 1.788 | 1.555 | 140.30 | 29.7 |
| 9.0 | 0.27 | 1.01 | 0.25 | -0.07 | -0.21 | 0.11 | 5.25 | 4.98 | 6.61 | -0.19 | -0.15 | 0.20 | 1.753 | 1.601 | 146.03 | 30.7 |
| 9.1 | 0.14 | 0.62 | -0.26 | 0.01 | -0.08 | 0.09 | 5.07 | 5.08 | 6.55 | -0.27 | -0.28 | 0.30 | 1.694 | 1.644 | 151.61 | 31.8 |
| 9.2 | 0.05 | 0.23 | -0.44 | 0.11 | 0.06 | -0.14 | 4.91 | 4.97 | 6.31 | -0.22 | -0.28 | 0.33 | 1.635 | 1.651 | 153.93 | 32.1 |
| 9.3 | -0.11 | -0.03 | -0.49 | 0.12 | 0.21 | -0.24 | 4.84 | 4.75 | 6.37 | -0.19 | -0.23 | 0.10 | 1.599 | 1.664 | 156.84 | 32.6 |
| 9.4 | -0.25 | -0.19 | -0.89 | 0.17 | 0.28 | -0.15 | 4.66 | 4.51 | 6.71 | -0.18 | -0.06 | -0.06 | 1.559 | 1.696 | 161.61 | 33.5 |
| 9.5 | -0.42 | -0.23 | -1.79 | 0.22 | 0.20 | 0.03 | 4.51 | 4.33 | 6.53 | -0.17 | 0.15 | -0.11 | 1.479 | 1.732 | 166.77 | 34.7 |
| 9.6 | -0.45 | -0.36 | -2.21 | 0.29 | -0.04 | 0.13 | 4.23 | 4.21 | 5.85 | -0.07 | 0.18 | -0.01 | 1.390 | 1.714 | 166.80 | 35.1 |
| 9.7 | -0.44 | -0.43 | -2.33 | 0.24 | -0.18 | 0.13 | 4.12 | 3.95 | 5.34 | 0.00 | 0.02 | 0.11 | 1.329 | 1.682 | 165.39 | 35.1 |
| 9.8 | -0.43 | -0.39 | -2.33 | 0.23 | -0.15 | -0.01 | 3.98 | 3.78 | 4.90 | 0.00 | -0.18 | 0.17 | 1.284 | 1.644 | 163.28 | 34.8 |
| 9.9 | -0.44 | -0.27 | -2.27 | 0.28 | 0.03 | -0.06 | 3.97 | 3.63 | 4.59 | 0.04 | -0.29 | 0.04 | 1.263 | 1.608 | 161.37 | 34.2 |
| 10.0 | -0.53 | -0.13 | -2.24 | 0.28 | 0.19 | 0.02 | 3.89 | 3.75 | 4.38 | 0.16 | -0.19 | -0.02 | 1.256 | 1.596 | 161.74 | 34.2 |
| 10.1 | -0.58 | -0.34 | -2.27 | 0.16 | 0.21 | 0.12 | 3.83 | 3.91 | 4.18 | 0.25 | -0.09 | 0.01 | 1.235 | 1.609 | 164.66 | 34.9 |
| 10.2 | -0.74 | -0.59 | -2.30 | 0.05 | 0.21 | 0.14 | 3.76 | 3.74 | 3.98 | 0.22 | -0.01 | 0.11 | 1.183 | 1.616 | 167.08 | 35.9 |
| 10.3 | -0.81 | -0.64 | -2.35 | -0.02 | 0.14 | 0.09 | 3.51 | 3.53 | 3.75 | 0.14 | 0.06 | 0.19 | 1.128 | 1.593 | 166.35 | 36.1 |
| 10.4 | -0.76 | -0.65 | -2.36 | 0.05 | 0.09 | 0.00 | 3.40 | 3.40 | 3.49 | 0.08 | 0.05 | 0.21 | 1.095 | 1.566 | 165.11 | 36.1 |
| 10.5 | -0.82 | -0.63 | -2.33 | 0.06 | 0.06 | -0.06 | 3.29 | 3.30 | 3.21 | 0.17 | 0.03 | 0.15 | 1.058 | 1.543 | 164.25 | 36.3 |
| 10.6 | -0.81 | -0.63 | -2.22 | -0.04 | 0.08 | -0.03 | 3.14 | 3.25 | 2.95 | 0.15 | 0.01 | 0.13 | 1.030 | 1.510 | 162.26 | 36.0 |
| 10.7 | -0.78 | -0.69 | -2.10 | 0.00 | 0.07 | -0.08 | 3.02 | 3.21 | 2.78 | 0.08 | 0.03 | 0.15 | 1.010 | 1.486 | 161.18 | 35.8 |
| 10.8 | -0.71 | -0.75 | -1.99 | 0.01 | 0.07 | -0.10 | 2.95 | 3.12 | 2.62 | 0.14 | 0.03 | 0.10 | 0.992 | 1.460 | 159.82 | 35.5 |
| 10.9 | -0.72 | -0.86 | -1.85 | -0.05 | 0.06 | -0.11 | 2.93 | 3.00 | 2.49 | 0.14 | 0.04 | 0.07 | 0.971 | 1.444 | 159.55 | 35.5 |
| 11.0 | -0.74 | -0.85 | -1.73 | -0.08 | 0.05 | -0.10 | 2.85 | 2.77 | 2.41 | 0.12 | 0.03 | 0.04 | 0.946 | 1.415 | 157.72 | 35.1 |
| 11.1 | -0.74 | -0.71 | -1.64 | -0.11 | 0.07 | -0.08 | 2.78 | 2.66 | 2.35 | 0.09 | 0.03 | 0.03 | 0.938 | 1.383 | 155.59 | 34.3 |
| 11.2 | -0.74 | -0.66 | -1.57 | -0.13 | 0.06 | -0.10 | 2.72 | 2.66 | 2.30 | 0.05 | 0.06 | 0.03 | 0.937 | 1.367 | 155.18 | 33.8 |
| 11.3 | -0.78 | -0.67 | -1.49 | -0.13 | 0.02 | -0.12 | 2.66 | 2.63 | 2.27 | 0.00 | 0.09 | -0.03 | 0.929 | 1.357 | 155.37 | 33.7 |
| 11.4 | -0.80 | -0.66 | -1.50 | -0.08 | -0.03 | -0.03 | 2.55 | 2.60 | 2.25 | -0.04 | 0.06 | -0.09 | 0.913 | 1.350 | 155.93 | 33.8 |
| 11.5 | -0.76 | -0.68 | -1.48 | -0.05 | -0.04 | 0.03 | 2.47 | 2.57 | 2.13 | -0.02 | 0.01 | -0.03 | 0.897 | 1.333 | 155.35 | 33.8 |
| 11.6 | -0.77 | -0.74 | -1.43 | -0.06 | 0.00 | 0.01 | 2.42 | 2.53 | 2.06 | -0.03 | -0.01 | -0.01 | 0.883 | 1.325 | 155.79 | 33.9 |
| 11.7 | -0.78 | -0.78 | -1.37 | -0.04 | 0.00 | 0.02 | 2.31 | 2.42 | 2.00 | -0.05 | -0.01 | 0.00 | 0.857 | 1.308 | 155.08 | 34.0 |
| 11.8 | -0.71 | -0.74 | -1.33 | -0.01 | 0.01 | 0.02 | 2.21 | 2.32 | 1.95 | -0.05 | -0.03 | 0.03 | 0.844 | 1.281 | 153.19 | 33.4 |
| 11.9 | -0.65 | -0.73 | -1.27 | 0.01 | 0.04 | -0.01 | 2.17 | 2.30 | 1.89 | -0.02 | -0.02 | 0.04 | 0.841 | 1.261 | 152.06 | 32.9 |
| 12.0 | -0.60 | -0.77 | -1.23 | -0.01 | 0.04 | -0.02 | 2.17 | 2.24 | 1.90 | -0.01 | 0.00 | 0.01 | 0.839 | 1.254 | 152.50 | 32.6 |
| 12.1 | -0.61 | -0.79 | -1.27 | -0.01 | 0.03 | 0.01 | 2.19 | 2.13 | 1.85 | -0.02 | 0.00 | 0.00 | 0.822 | 1.251 | 153.45 | 33.1 |
| 12.2 | -0.67 | -0.73 | -1.25 | 0.00 | 0.03 | 0.02 | 2.15 | 2.01 | 1.76 | -0.03 | 0.00 | 0.02 | 0.799 | 1.234 | 152.56 | 33.3 |
| 12.5 | -0.63 | -0.66 | -1.14 | 0.00 | 0.04 | -0.01 | 1.95 | 1.95 | 1.58 | -0.02 | 0.01 | 0.03 | 0.770 | 1.185 | 150.10 | 32.6 |
| 13.0 | -0.64 | -0.61 | -0.97 | 0.02 | -0.02 | 0.02 | 1.77 | 1.74 | 1.44 | 0.01 | 0.04 | 0.02 | 0.730 | 1.128 | 148.63 | 32.0 |
| 13.5 | -0.58 | -0.58 | -0.85 | 0.02 | 0.01 | 0.00 | 1.57 | 1.54 | 1.27 | 0.05 | 0.00 | 0.07 | 0.683 | 1.068 | 146.07 | 31.6 |
| 14.0 | -0.58 | -0.55 | -0.77 | 0.01 | 0.02 | -0.03 | 1.32 | 1.37 | 1.08 | 0.05 | 0.00 | 0.04 | 0.623 | 1.011 | 143.51 | 32.3 |
| 14.5 | -0.44 | -0.49 | -0.66 | -0.05 | 0.02 | -0.06 | 1.14 | 1.19 | 0.92 | 0.02 | 0.02 | 0.02 | 0.582 | 0.930 | 136.69 | 31.2 |
| 15.0 | -0.35 | -0.41 | -0.55 | -0.02 | 0.02 | -0.01 | 0.97 | 1.05 | 0.76 | 0.00 | 0.03 | 0.01 | 0.542 | 0.854 | 129.90 | 30.9 |
| 15.5 | -0.21 | -0.32 | -0.42 | -0.02 | -0.02 | -0.02 | 0.85 | 0.89 | 0.63 | 0.02 | 0.02 | 0.01 | 0.517 | 0.762 | 119.76 | 28.9 |
| 16.0 | -0.11 | -0.18 | -0.26 | -0.03 | 0.00 | -0.04 | 0.78 | 0.74 | 0.50 | 0.01 | 0.00 | 0.00 | 0.508 | 0.663 | 107.51 | 26.1 |
| 16.5 | 0.08 | -0.01 | -0.06 | -0.03 | -0.01 | -0.01 | 0.70 | 0.66 | 0.43 | 0.01 | 0.01 | -0.02 | 0.549 | 0.545 | 91.19 | 19.5 |
| 17.0 | 0.16 | 0.12 | 0.12 | -0.01 | -0.01 | -0.02 | 0.83 | 0.72 | 0.48 | -0.06 | 0.01 | -0.02 | 0.643 | 0.529 | 91.08 | 14.0 |
| 17.5 | 0.11 | 0.10 | 0.15 | 0.01 | -0.01 | 0.01 | 0.83 | 0.75 | 0.52 | -0.02 | 0.01 | -0.03 | 0.646 | 0.543 | 96.24 | 14.0 |
| 18.0 | 0.12 | 0.12 | 0.24 | 0.02 | -0.02 | 0.03 | 0.76 | 0.72 | 0.55 | -0.02 | 0.01 | -0.02 | 0.654 | 0.517 | 94.28 | 12.8 |
| 18.5 | 0.15 | 0.18 | 0.23 | 0.03 | -0.01 | 0.02 | 0.77 | 0.72 | 0.63 | 0.02 | 0.00 | 0.00 | 0.677 | 0.521 | 97.76 | 12.2 |
| 19.0 | 0.11 | 0.15 | 0.22 | -0.03 | 0.02 | 0.01 | 0.71 | 0.71 | 0.57 | 0.02 | -0.03 | -0.01 | 0.650 | 0.511 | 98.44 | 12.9 |
| 19.5 | 0.20 | 0.21 | 0.24 | -0.01 | 0.00 | 0.01 | 0.66 | 0.67 | 0.59 | 0.01 | 0.02 | 0.00 | 0.669 | 0.479 | 94.61 | 11.2 |
| 20.0 | 0.16 | 0.19 | 0.26 | 0.01 | -0.01 | 0.00 | 0.68 | 0.71 | 0.60 | 0.01 | -0.01 | 0.00 | 0.670 | 0.496 | 100.53 | 11.7 |
| 20.5 | 0.15 | 0.13 | 0.24 | -0.02 | 0.01 | 0.01 | 0.59 | 0.61 | 0.53 | 0.02 | 0.01 | 0.02 | 0.620 | 0.463 | 96.20 | 12.6 |
| 21.0 | 0.18 | 0.17 | 0.30 | -0.02 | 0.01 | 0.01 | 0.56 | 0.55 | 0.54 | -0.01 | 0.00 | 0.00 | 0.635 | 0.432 | 91.89 | 11.3 |
| 21.5 | 0.20 | 0.19 | 0.25 | -0.01 | -0.01 | 0.00 | 0.53 | 0.53 | 0.54 | -0.01 | 0.01 | 0.01 | 0.628 | 0.424 | 92.32 | 11.3 |

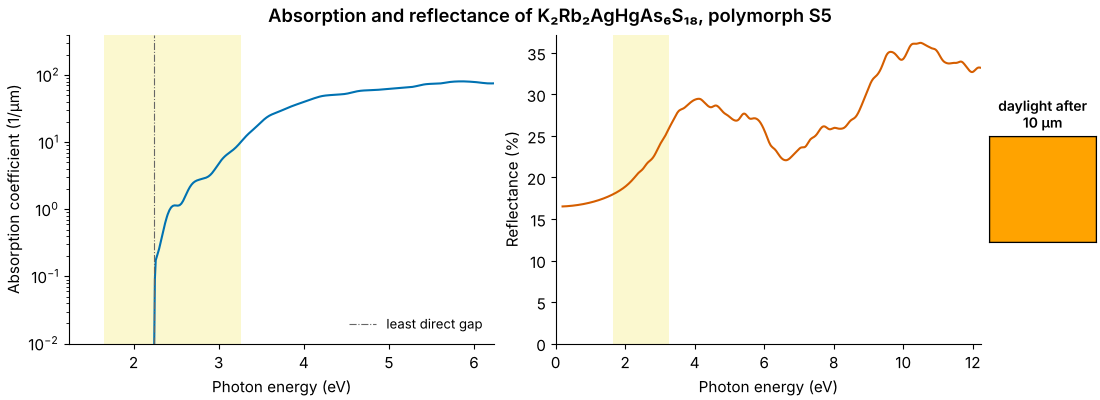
The absorption coefficient of the mean permittivity (left), and the reflectance face on as a mean over polarisations, smoothed by 0.05 eV (middle), moved up by 0.66 eV to HSE06's gap. Yellow marks the visible range. The square is the colour of daylight after 10 µm of the crystal, with no loss to reflection.

Daylight that has passed 10 µm of the crystal has the CIELAB coordinates L* 79, a* 40, b* 135, which is orange. With no shift it has L* 0, a* 0, b* 0, which is black. Daylight and the eye are the CIE's standards, D65 and the observer of 1931.

These are the most prominent peaks of the mean ε₂ between bands below 12 eV, after smoothing by 0.1 eV. The shares are those of the transitions within 0.25 eV of each, by the shells on which they start and end.

| Energy (eV) | ε₂ | Largest shares |
| --- | --- | --- |
| 4.24 | 6.29 | S p → As p 24% and S p → S p 23% |
| 8.98 | 5.57 | S p → S p 13% and S p → As p 12% |

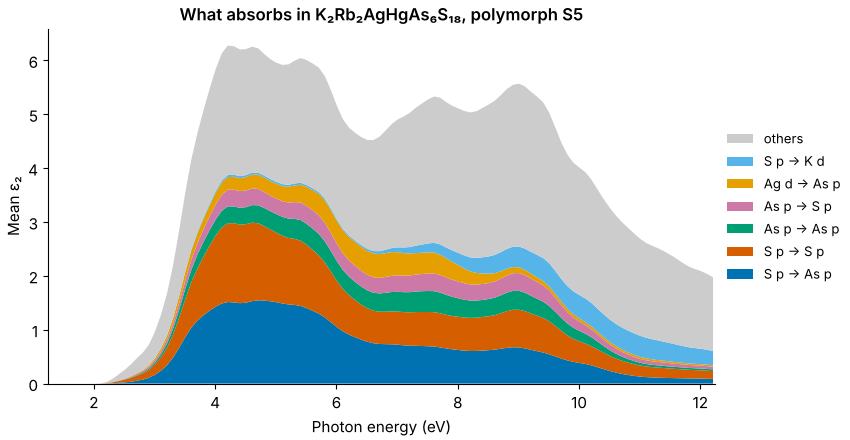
The mean ε₂, moved up by 0.66 eV to HSE06's gap, smoothed by 0.1 eV and split by the shells on which its transitions start and end. The shares are those at the coarser mesh's points, by the states' weights in the atoms' spheres.

#### Energy loss and films

A fast electron loses energy in proportion to −Im(1/ε), which peaks at a plasmon, where ε₁ passes through zero. A peak at which ε₁ stays far from zero comes from transitions between bands, and the main plasmon can lie above the range shown. Local fields, which are left out, move such peaks, and transitions above 30 eV count here only by their static part.

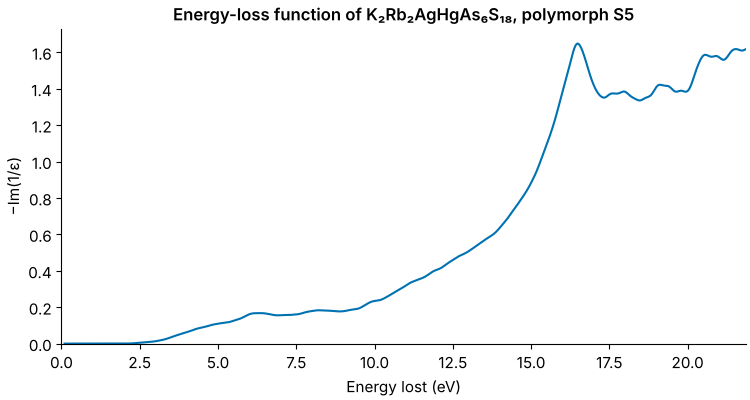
The loss function of the mean permittivity, as fast electrons would see it at small angles, moved up by 0.66 eV to HSE06's gap, smoothed by 0.1 eV.

| Peak (eV) | −Im(1/ε) | ε₁ there | ε₂ there |
| --- | --- | --- | --- |
| 16.48 | 1.65 | -0.01 | 0.60 |

A free-standing film of thickness d passes the share |(1 − r²) e^(iδ) / (1 − r² e^(2iδ))|² of the light, with r = (√ε − 1)/(√ε + 1) and δ = 2π √ε d/λ. The table gives it in %, for the mean permittivity.

| Wavelength (nm) | 50 nm | 200 nm | 1000 nm |
| --- | --- | --- | --- |
| 193 | 1.9 | 0.0 | 0.0 |
| 248 | 3.0 | 0.0 | 0.0 |
| 355 | 24.4 | 1.1 | 0.0 |
| 405 | 40.5 | 19.9 | 0.1 |
| 486 | 41.5 | 49.4 | 20.5 |
| 589 | 46.8 | 61.7 | 57.5 |
| 656 | 50.6 | 47.5 | 54.1 |
| 1064 | 70.0 | 92.5 | 50.4 |
| 1550 | 82.6 | 54.2 | 93.9 |
| 2500 | 92.4 | 54.8 | 91.7 |

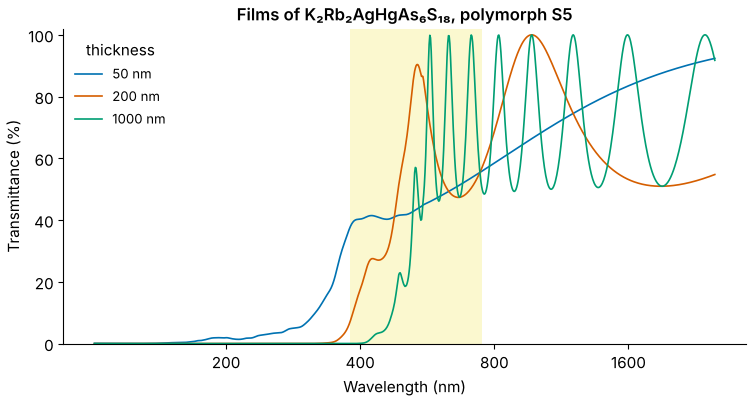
The transmittance of free-standing films of fine grains, with their interference fringes, moved up by 0.66 eV to HSE06's gap. Yellow marks the visible range.

#### Refractive index

Under the gap the principal indices are the roots of the tensor's eigenvalues, and the birefringence is the greatest less the least. The lattice's part, which lowers the index in the infrared, is left out.

| Wavelength (nm) | Least | Middle | Greatest | Mean | Birefringence |
| --- | --- | --- | --- | --- | --- |
| 589 | 2.500 | 2.548 | 2.645 | 2.564 | 0.145 |
| 656 | 2.459 | 2.498 | 2.582 | 2.513 | 0.123 |
| 1064 | 2.376 | 2.400 | 2.469 | 2.415 | 0.093 |
| 1550 | 2.354 | 2.373 | 2.440 | 2.389 | 0.086 |
| 2500 | 2.342 | 2.360 | 2.425 | 2.376 | 0.083 |
| 5000 | 2.336 | 2.354 | 2.418 | 2.369 | 0.081 |

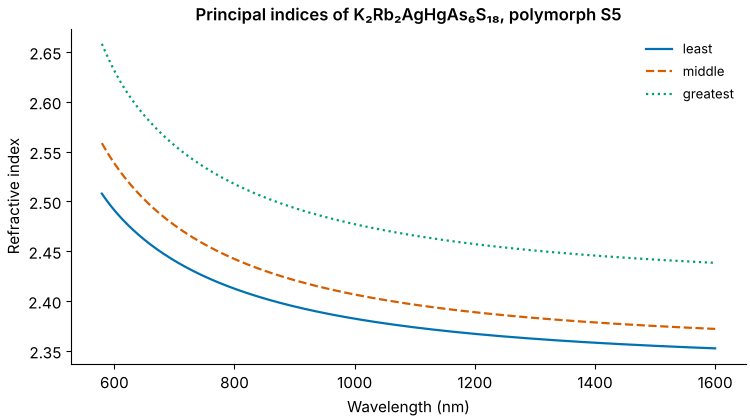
The three principal refractive indices where the crystal doesn't absorb by direct transitions, moved up by 0.66 eV to HSE06's gap. The lattice's part is left out.

Up to 1.68 eV the mean permittivity fits Sellmeier's form n² = 3.0843 + 2.5216 λ²/(λ² − 0.09417), with λ in µm, and misses by 1.8e-04 as a root mean square. From it come the group index, n − λ dn/dλ, and the dispersion of the group velocity, λ³/(2πc²) d²n/dλ². The lattice's part, which turns the dispersion negative in the infrared, is left out.

| Wavelength (nm) | Index | Group index | Dispersion (fs²/mm) |
| --- | --- | --- | --- |
| 1064 | 2.416 | 2.519 | 646 |
| 1550 | 2.389 | 2.434 | 387 |
| 2500 | 2.376 | 2.392 | 223 |

#### Excitons

The band structure's run gave the edges' curvatures along x, y and z, as inverse masses in units of the free electron's: 0.042, 0.315, 0.000 for holes and 0.420, 0.483, 0.714 for electrons. Their means are 0.119 and 0.539, so the reduced mass is μ = 1/(0.119 + 0.539) = 1.520. With the electronic permittivity ε = 5.61, the hydrogen model binds an exciton by 13.606 eV × μ/ε² = 658 meV, at a radius of 0.529 Å × ε/μ = 2.0 Å. That radius is under 8 Å, the least at which the model is trusted here, so the number only says that the exciton is tightly bound.

#### As a solar absorber

A film of thickness d with a mirror behind it absorbs the share 1 − exp(−2αd) of each energy in the standard spectrum AM1.5G (ASTM G173, 1000 W/m²), which gives its short-circuit current J. Its dark current is taken as the emission of a perfect absorber with its gap of 2.2406 eV, without spin–orbit coupling, at 300 K: J₀ = 2πq (kT)³ (x² + 2x + 2) exp(−x)/(h³c²) = 4.81e-32 mA/cm², with q the electron's charge and x the gap over kT. So a weak edge lowers the current, and isn't allowed to raise the open-circuit voltage, V = kT ln(J/J₀ + 1)/q. The efficiency is the greatest power on the diode's curve, J × V × the fill factor, over the sunlight's. All the sunlight above the gap would give 9.9 mA/cm² and 17.7%, which is Shockley and Queisser's limit. Defects, reflection and transport are left out.

| Thickness (nm) | J (mA/cm²) | Share of the light above the gap (%) | V (V) | Fill factor | Efficiency (%) |
| --- | --- | --- | --- | --- | --- |
| 50 | 2.33 | 23 | 1.886 | 0.928 | 4.1 |
| 100 | 3.56 | 36 | 1.897 | 0.929 | 6.3 |
| 200 | 5.08 | 51 | 1.906 | 0.929 | 9.0 |
| 500 | 7.15 | 72 | 1.915 | 0.929 | 12.7 |
| 1000 | 8.37 | 84 | 1.919 | 0.929 | 14.9 |
| 2000 | 9.14 | 92 | 1.921 | 0.929 | 16.3 |
| 5000 | 9.66 | 97 | 1.923 | 0.929 | 17.3 |

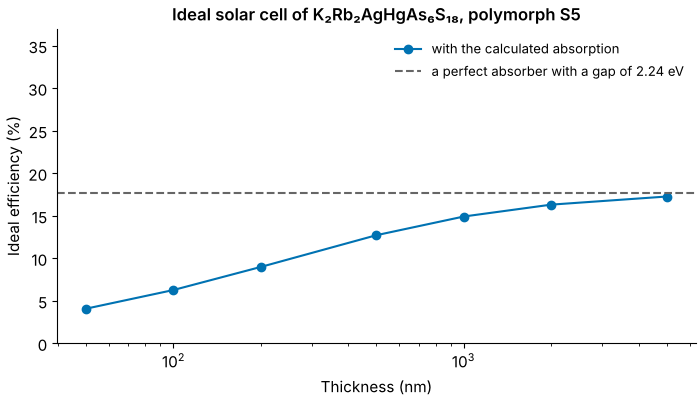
An ideal solar cell's efficiency against the film's thickness, with two passes of the light and a perfect absorber's dark current.

#### Error bars

Each value was found again from the coarser mesh's spectrum, and with the gap raised by its own error bar. Its error bar is the root of the sum of the two changes' squares. That covers the sampling of the Brillouin zone alone. The last column has each value with r²SCAN+rVV10's own gap, and so shows how much it hangs on the functional. Neither covers excitons, local fields or the lattice's motion.

|  | Finer mesh | Coarser mesh | Gap raised by its error bar | ± | With no shift |
| --- | --- | --- | --- | --- | --- |
| Mean electronic permittivity after the shift | 5.606 | 5.632 | 5.605 | 0.027 | 6.199 |
| Least principal permittivity | 5.451 | 5.472 | 5.450 | 0.022 | 5.989 |
| Greatest principal permittivity | 5.835 | 5.881 | 5.834 | 0.046 | 6.489 |
| Mean index at 589 nm | 2.5643 | 2.5823 | 2.5640 | 0.0180 | – |
| Birefringence at 589 nm without local fields | 0.1453 | 0.1786 | 0.1451 | 0.0333 | – |
| Energy at which absorption first reaches 1 per µm (eV) | 2.427 | 2.414 | 2.428 | 0.013 | 1.927 |
| Absorption 0.5 eV above the least direct gap (1/µm) | 2.68 | 2.54 | 2.68 | 0.14 | 2.00 |
| Absorption 1 eV above the least direct gap (1/µm) | 9.41 | 10.11 | 9.41 | 0.70 | 7.40 |
| Ideal solar efficiency of a 500 nm film (%) | 12.72 | 13.80 | 12.71 | 1.08 | 22.19 |
| Ideal solar efficiency of a 2 µm film (%) | 16.31 | 17.04 | 16.30 | 0.73 | 28.21 |
| Solar limit of a perfect absorber with the same gap (%) | 17.73 | 17.73 | 17.71 | 0.02 | 30.87 |
| Reflectance at 589 nm (%) | 19.26 | 19.50 | 19.25 | 0.25 | 22.78 |

The error bar of HSE06's gaps is the 0.0010 eV between its two meshes, and covers the mesh alone.

#### Limits

The shift rests on HSE06. Another hybrid can give another gap, which the error bars don't cover.

The exciton's radius is too small for the hydrogen model, so its binding is only a rough size.

Local fields differ between the axes, so they can change the birefringence by far more than its error bar here. A self-consistent response to a field includes them, and this spectrum doesn't.

Gaussians at a few k-points give the absorption just above the edge as separate bumps, and what they spill under the least direct gap is cut from ε₂ but kept in ε₁. So the onset and any thin film's efficiency are rough.



## Carrier masses of K2Rb2AgHgAs6S18 (S5)

The bands are VASP's, in r²SCAN, with a Hubbard U where the polymorph has one.

The values are those of state S5, which stands for the polymorph.

### The bands

The cell, in Å, is the one relaxed in r²SCAN+rVV10, with 60 atoms. Tensors below are in its Cartesian frame, directions in square brackets are the nearest short multiples of its vectors, within 8°, and k-points are fractions of its reciprocal vectors.

```
    7.0401    -0.0214     0.0010
    2.0541    14.9392     0.0095
    0.0274     1.0423    15.0132
```

The density was found in r²SCAN without spin–orbit coupling, in VASP, with plane waves to 500 eV on a 4×2×2 mesh. rVV10, which serves the forces, is left out.

VASP printed these iterations, with the energy, its change and the residuals:

```
       N       E                     dE             d eps       ncg     rms          rms(c)
DAV:   1    -0.727160837721E+03   -0.72716E+03   -0.17851E+01 10935   0.213E+01    0.660E+00
DAV:   2    -0.726788287114E+03    0.37255E+00   -0.32392E+00 11580   0.119E+01    0.194E+01
DAV:   3    -0.726829950675E+03   -0.41664E-01   -0.59647E-01 12165   0.159E+00    0.197E+01
DAV:   4    -0.726980761356E+03   -0.15081E+00   -0.23887E-01 12960   0.438E+00    0.191E+01
DAV:   5    -0.726800981948E+03    0.17978E+00   -0.78509E-01 11550   0.885E+00    0.415E+01
DAV:   6    -0.726875001758E+03   -0.74020E-01   -0.41712E-01 11025   0.717E+00    0.221E+01
DAV:   7    -0.727255619763E+03   -0.38062E+00   -0.12285E+00 12345   0.666E+00    0.117E+01
DAV:   8    -0.727129621915E+03    0.12600E+00   -0.40050E-01 11805   0.268E+00    0.130E+01
DAV:   9    -0.727006990503E+03    0.12263E+00   -0.85300E-02 13575   0.168E+00    0.151E+01
DAV:  10    -0.726825327984E+03    0.18166E+00   -0.27790E-01 11970   0.357E+00    0.128E+01
DAV:  11    -0.726767579166E+03    0.57749E-01   -0.73015E-01 12930   0.493E+00    0.770E+00
DAV:  12    -0.726781792934E+03   -0.14214E-01   -0.20699E-01 11115   0.260E+00    0.839E+00
DAV:  13    -0.726790742801E+03   -0.89499E-02   -0.62335E-02 11595   0.476E-01    0.870E+00
DAV:  14    -0.726779869788E+03    0.10873E-01   -0.40543E-02 11010   0.186E+00    0.681E+00
DAV:  15    -0.726797323819E+03   -0.17454E-01   -0.12115E-01 12270   0.146E+00    0.462E+00
DAV:  16    -0.726789654900E+03    0.76689E-02   -0.18605E-02 10965   0.687E-01    0.235E+00
DAV:  17    -0.726812701939E+03   -0.23047E-01   -0.18122E-02 10485   0.140E+00    0.240E+00
DAV:  18    -0.726803836672E+03    0.88653E-02   -0.61476E-03 10515   0.541E-01    0.209E+00
DAV:  19    -0.726786656295E+03    0.17180E-01   -0.13888E-02 10725   0.105E+00    0.134E+00
DAV:  20    -0.726783513477E+03    0.31428E-02   -0.28738E-02 11865   0.532E-01    0.642E-01
DAV:  21    -0.726783302098E+03    0.21138E-03   -0.16820E-03  8790   0.121E-01    0.547E-01
DAV:  22    -0.726783006723E+03    0.29537E-03   -0.22230E-04  5070   0.716E-02    0.476E-01
DAV:  23    -0.726782482607E+03    0.52412E-03   -0.46597E-04  7515   0.118E-01    0.390E-01
DAV:  24    -0.726781779412E+03    0.70319E-03   -0.21781E-03  9195   0.272E-01    0.180E-01
DAV:  25    -0.726781819644E+03   -0.40232E-04   -0.14706E-03  8490   0.104E-01    0.128E-01
DAV:  26    -0.726781812795E+03    0.68492E-05   -0.35247E-05  4500   0.422E-02
   1 F= -.72678181E+03 E0= -.72678181E+03  d E =-.310589E-20
```

Transport needs the bands' slopes within a few kT of each edge, which a uniform mesh smooths over where a valley is narrow. So the levels were found on a 6×4×4 mesh. No band bends sharply enough near an edge to need a finer spacing there. The mesh has 52 distinct k-points. 25 valence and 13 conduction bands come within 1.2 eV of the edges, and BoltzTraP2 fitted each by a Fourier series that reaches 111 Å in real space. The density, the levels and the fit took 5324 s on 60 CPUs (AMD EPYC).

These are the levels in eV that VASP returned at those k-points, beginning with the nearest to either edge. V1 is the highest valence level and C1 the lowest conduction level.

| k | V3 | V2 | V1 | C1 | C2 | C3 |
| --- | --- | --- | --- | --- | --- | --- |
| (0, 0, 0) | 2.1385 | 2.2506 | 2.4432 | 4.0336 | 4.4555 | 4.6621 |
| (0, 0, 0.25) | 2.1379 | 2.2606 | 2.4431 | 4.0583 | 4.4465 | 4.6803 |
| (0, 0, 0.5) | 2.1372 | 2.2694 | 2.4430 | 4.0847 | 4.4401 | 4.6839 |
| (0.167, 0, 0.25) | 2.1569 | 2.2618 | 2.4341 | 4.0899 | 4.4811 | 4.6497 |
| (0.167, 0, 0) | 2.1518 | 2.2612 | 2.4339 | 4.0729 | 4.4982 | 4.6334 |
| (0.167, 0, 0.5) | 2.1618 | 2.2709 | 2.4325 | 4.1141 | 4.4807 | 4.6754 |
| (0.167, 0, −0.25) | 2.1569 | 2.2703 | 2.4323 | 4.0959 | 4.4963 | 4.6544 |
| (0, 0.25, 0) | 2.1498 | 2.2809 | 2.4307 | 4.0508 | 4.4804 | 4.6285 |
| (0, 0.25, −0.25) | 2.1502 | 2.2859 | 2.4300 | 4.0710 | 4.4651 | 4.6469 |
| (0.167, −0.25, 0.25) | 2.1500 | 2.2707 | 2.4298 | 4.1078 | 4.4971 | 4.6348 |
| (0, 0.25, 0.25) | 2.1492 | 2.2929 | 2.4290 | 4.0719 | 4.4862 | 4.6511 |
| (0, 0.25, 0.5) | 2.1493 | 2.2975 | 2.4283 | 4.0933 | 4.4734 | 4.6715 |
| (0.167, −0.25, 0) | 2.1470 | 2.2686 | 2.4282 | 4.0933 | 4.5170 | 4.6057 |
| (0.167, −0.25, 0.5) | 2.1533 | 2.2761 | 2.4273 | 4.1275 | 4.5067 | 4.6627 |
| (0.167, −0.25, −0.25) | 2.1504 | 2.2743 | 2.4257 | 4.1121 | 4.5262 | 4.6190 |
| (0.167, 0.25, 0) | 2.1886 | 2.2666 | 2.4174 | 4.0879 | 4.5285 | 4.6270 |
| (0.167, 0.25, 0.25) | 2.1912 | 2.2673 | 2.4169 | 4.1059 | 4.5247 | 4.6464 |
| (0.167, 0.25, −0.25) | 2.1946 | 2.2737 | 2.4141 | 4.1087 | 4.5209 | 4.6502 |
| (0.167, 0.25, 0.5) | 2.1971 | 2.2745 | 2.4134 | 4.1278 | 4.5185 | 4.6743 |
| (0, 0.5, 0) | 2.1545 | 2.3094 | 2.4132 | 4.0691 | 4.5193 | 4.5652 |
| (0.167, 0.5, 0.25) | 2.1739 | 2.2802 | 2.4114 | 4.1242 | 4.5543 | 4.6109 |
| (0, 0.5, 0.25) | 2.1541 | 2.3178 | 2.4107 | 4.0852 | 4.5123 | 4.5992 |
| (0.167, 0.5, 0) | 2.1732 | 2.2785 | 2.4103 | 4.1092 | 4.5651 | 4.5741 |
| (0, 0.5, 0.5) | 2.1539 | 2.3258 | 2.4080 | 4.1022 | 4.5110 | 4.6455 |
| (0.167, 0.5, 0.5) | 2.1793 | 2.2835 | 2.4073 | 4.1412 | 4.5513 | 4.6624 |
| (0.167, 0.5, −0.25) | 2.1784 | 2.2819 | 2.4064 | 4.1253 | 4.5542 | 4.6111 |
| (0.333, −0.25, 0.25) | 2.1511 | 2.2053 | 2.3835 | 4.2101 | 4.5859 | 4.6615 |
| (0.333, −0.25, 0) | 2.1439 | 2.2073 | 2.3815 | 4.2029 | 4.5775 | 4.6601 |
| (0.333, −0.25, 0.5) | 2.1515 | 2.2082 | 2.3805 | 4.2253 | 4.5947 | 4.6683 |
| (0.333, 0, 0) | 2.1281 | 2.1998 | 2.3786 | 4.1924 | 4.6063 | 4.6825 |
| (0.333, 0, 0.25) | 2.1343 | 2.1974 | 2.3786 | 4.2004 | 4.5992 | 4.6807 |
| (0.333, −0.25, −0.25) | 2.1446 | 2.2098 | 2.3784 | 4.2175 | 4.5925 | 4.6521 |
| (0.333, 0, 0.5) | 2.1410 | 2.1994 | 2.3772 | 4.2144 | 4.6020 | 4.6776 |
| (0.333, 0, −0.25) | 2.1348 | 2.2015 | 2.3772 | 4.2061 | 4.6142 | 4.6687 |
| (0.333, 0.5, 0.25) | 2.1584 | 2.2092 | 2.3762 | 4.2301 | 4.6050 | 4.6670 |
| (0.333, 0.5, 0) | 2.1574 | 2.2096 | 2.3735 | 4.2220 | 4.5879 | 4.6649 |
| (0.333, 0.5, 0.5) | 2.1561 | 2.2147 | 2.3723 | 4.2456 | 4.6050 | 4.6880 |
| (0.333, 0.25, 0.25) | 2.1566 | 2.2011 | 2.3698 | 4.2206 | 4.6179 | 4.6929 |
| (0.333, 0.5, −0.25) | 2.1557 | 2.2148 | 2.3697 | 4.2369 | 4.5932 | 4.6717 |
| (0.333, 0.25, 0) | 2.1546 | 2.2035 | 2.3690 | 4.2115 | 4.6178 | 4.6943 |
| (0.333, 0.25, 0.5) | 2.1573 | 2.2061 | 2.3675 | 4.2347 | 4.6155 | 4.6969 |
| (0.333, 0.25, −0.25) | 2.1556 | 2.2080 | 2.3667 | 4.2251 | 4.6176 | 4.6945 |
| (0.5, 0.5, 0.5) | 2.1541 | 2.1778 | 2.3273 | 4.3091 | 4.6061 | 4.7328 |
| (0.5, 0.5, 0.25) | 2.1524 | 2.1785 | 2.3259 | 4.3041 | 4.5980 | 4.7358 |
| (0.5, 0.5, 0) | 2.1494 | 2.1803 | 2.3244 | 4.2990 | 4.5902 | 4.7442 |
| (0.5, 0.25, −0.25) | 2.1359 | 2.1805 | 2.3206 | 4.2929 | 4.6253 | 4.7014 |
| (0.5, 0.25, 0) | 2.1325 | 2.1807 | 2.3201 | 4.2897 | 4.6089 | 4.7163 |
| (0.5, 0.25, 0.5) | 2.1341 | 2.1843 | 2.3199 | 4.2993 | 4.6301 | 4.7015 |
| (0.5, 0.25, 0.25) | 2.1315 | 2.1836 | 2.3195 | 4.2962 | 4.6147 | 4.7108 |
| (0.5, 0, 0) | 2.1024 | 2.1819 | 2.3185 | 4.2799 | 4.6285 | 4.6997 |
| (0.5, 0, 0.25) | 2.1073 | 2.1854 | 2.3162 | 4.2843 | 4.6430 | 4.6839 |
| (0.5, 0, 0.5) | 2.1113 | 2.1897 | 2.3137 | 4.2886 | 4.6575 | 4.6744 |

BoltzTraP2 returned 2.4433 eV for the valence band's top and 4.0336 eV for the conduction band's bottom. Their difference is a gap of 1.590 eV, against 1.578 eV in the run that relaxed the cell, which had rVV10 and other settings. A semilocal gap is too narrow, and a hybrid functional widens it by mixing in exact exchange. In separate runs in our DFT code, the dielectric-dependent hybrid of r²SCAN made this state's gap 1.160 eV wider than r²SCAN did, so for transport the two sides were moved that much further apart. That matters only for carriers that heat excites across it, and leaves the masses as they are.

A series can swing between its points, so 32 further k-points beside the edges were calculated and kept out of the fit:

| k | V1 calculated | V1 fitted | C1 calculated | C1 fitted |
| --- | --- | --- | --- | --- |
| (0.005, −0.018, −0.011) | 2.4431 | 2.4432 | 4.0338 | 4.0338 |
| (−0.026, −0.013, 0.028) | 2.4430 | 2.4429 | 4.0350 | 4.0350 |
| (−0.016, 0.048, −0.071) | 2.4429 | 2.4430 | 4.0370 | 4.0371 |
| (−0.068, 0.088, 0.057) | 2.4414 | 2.4417 | 4.0457 | 4.0454 |
| (0.005, −0.018, 0.239) | 2.4432 | 2.4431 | 4.0565 | 4.0566 |
| (−0.026, −0.013, 0.278) | 2.4427 | 2.4426 | 4.0641 | 4.0639 |
| (−0.016, 0.048, 0.179) | 2.4424 | 2.4426 | 4.0491 | 4.0491 |
| (−0.068, 0.088, 0.307) | 2.4406 | 2.4408 | 4.0765 | 4.0755 |
| (0.005, −0.018, 0.489) | 2.4430 | 2.4429 | 4.0847 | 4.0847 |
| (−0.026, −0.013, −0.472) | 2.4428 | 2.4427 | 4.0848 | 4.0846 |
| (−0.016, 0.048, 0.429) | 2.4424 | 2.4425 | 4.0830 | 4.0827 |
| (−0.068, 0.088, −0.443) | 2.4417 | 2.4416 | 4.0889 | 4.0879 |
| (0.005, 0.232, −0.011) | 2.4321 | 2.4322 | 4.0486 | 4.0488 |
| (−0.026, 0.237, 0.028) | 2.4324 | 2.4325 | 4.0519 | 4.0515 |
| (−0.016, 0.298, −0.071) | 2.4269 | 2.4266 | 4.0587 | 4.0585 |
| (−0.068, 0.338, 0.057) | 2.4238 | 2.4229 | 4.0705 | 4.0696 |
| (0.005, 0.232, −0.261) | 2.4314 | 2.4314 | 4.0709 | 4.0710 |
| (−0.026, 0.237, −0.222) | 2.4328 | 2.4326 | 4.0676 | 4.0673 |
| (−0.016, 0.298, −0.321) | 2.4255 | 2.4250 | 4.0844 | 4.0842 |
| (−0.068, 0.338, −0.193) | 2.4253 | 2.4237 | 4.0796 | 4.0790 |
| (0.005, 0.482, −0.011) | 2.4133 | 2.4133 | 4.0690 | 4.0690 |
| (−0.026, 0.487, 0.028) | 2.4133 | 2.4133 | 4.0704 | 4.0703 |
| (−0.016, −0.452, −0.071) | 2.4138 | 2.4139 | 4.0699 | 4.0700 |
| (−0.068, −0.412, 0.057) | 2.4143 | 2.4145 | 4.0725 | 4.0727 |
| (0.171, −0.018, −0.011) | 2.4334 | 2.4336 | 4.0760 | 4.0760 |
| (0.14, −0.013, 0.028) | 2.4381 | 2.4379 | 4.0612 | 4.0611 |
| (0.15, 0.048, −0.071) | 2.4344 | 2.4337 | 4.0684 | 4.0684 |
| (0.099, 0.088, 0.057) | 2.4387 | 2.4372 | 4.0483 | 4.0490 |
| (0.171, −0.018, 0.239) | 2.4338 | 2.4341 | 4.0909 | 4.0910 |
| (0.14, −0.013, 0.278) | 2.4382 | 2.4378 | 4.0836 | 4.0834 |
| (0.15, 0.048, 0.179) | 2.4351 | 2.4343 | 4.0747 | 4.0748 |
| (0.099, 0.088, 0.307) | 2.4380 | 2.4364 | 4.0773 | 4.0775 |

Over all the bands, weighted by how near each level is to its edge, the root mean square miss is 1.4 meV. The series doesn't overshoot the calculated edges.

### Valleys and band edges

A valley is a minimum of a band's distance from the gap. Minima with a barrier of under 15 meV between them count as one valley, which is placed at a point of symmetry if it holds one, and its depth is that of its lowest point. These lie within 0.3 eV of their edge. Copies are those that symmetry makes, less any that are joined in that way, and more copies or bands hold more carriers at the same energy.

| Carriers | k | Depth (eV) | Copies | Bands |
| --- | --- | --- | --- | --- |
| holes | (0, 0, 0) | 0.000 | 1 | 1 |
| holes | (0, 0.5, 0.5) | 0.117 | 1 | 1 |
| holes | (−0.183, −0.292, 0.458) | 0.245 | 2 | 1 |
| electrons | (0, 0, 0) | 0.000 | 1 | 1 |

The highest valence band is 0.13 eV wide among the calculated points, and the lowest conduction band 0.28 eV.

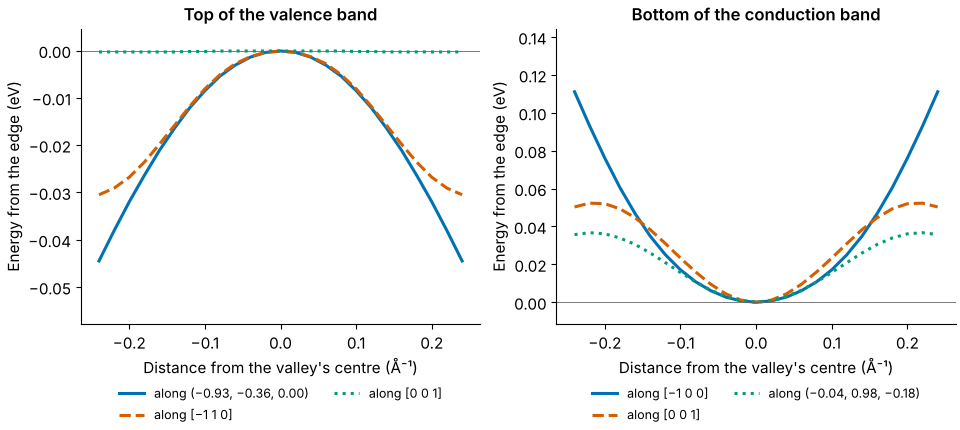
The interpolated bands of K2Rb2AgHgAs6S18 (S5) near each edge, in r²SCAN, along the three principal axes of that side's conductivity. Thick lines are the band at the edge, and thin ones any of the next three that come into view. The two panels have their own scales.

The band at the holes' edge, in eV from that edge, through k = (0, 0, 0):

| Distance (Å⁻¹) | Along (−0.93, −0.36, 0.00) | Along [−1 1 0] | Along [0 0 1] |
| --- | --- | --- | --- |
| −0.24 | −0.0445 | −0.0305 | −0.0003 |
| −0.22 | −0.0381 | −0.0291 | −0.0003 |
| −0.20 | −0.0320 | −0.0268 | −0.0003 |
| −0.18 | −0.0264 | −0.0236 | −0.0003 |
| −0.16 | −0.0211 | −0.0198 | −0.0003 |
| −0.14 | −0.0164 | −0.0158 | −0.0003 |
| −0.12 | −0.0121 | −0.0118 | −0.0002 |
| −0.10 | −0.0085 | −0.0081 | −0.0002 |
| −0.08 | −0.0054 | −0.0051 | −0.0001 |
| −0.06 | −0.0031 | −0.0028 | −0.0001 |
| −0.04 | −0.0014 | −0.0013 | −0.0001 |
| −0.02 | −0.0004 | −0.0004 | −0.0001 |
| 0.00 | −0.0001 | −0.0001 | −0.0001 |
| 0.02 | −0.0004 | −0.0004 | −0.0001 |
| 0.04 | −0.0014 | −0.0013 | −0.0001 |
| 0.06 | −0.0031 | −0.0028 | −0.0001 |
| 0.08 | −0.0054 | −0.0051 | −0.0001 |
| 0.10 | −0.0085 | −0.0081 | −0.0002 |
| 0.12 | −0.0121 | −0.0118 | −0.0002 |
| 0.14 | −0.0164 | −0.0158 | −0.0003 |
| 0.16 | −0.0211 | −0.0198 | −0.0003 |
| 0.18 | −0.0264 | −0.0236 | −0.0003 |
| 0.20 | −0.0320 | −0.0268 | −0.0003 |
| 0.22 | −0.0381 | −0.0291 | −0.0003 |
| 0.24 | −0.0445 | −0.0305 | −0.0003 |

Its rise is its mean move away from the gap at ±0.04 Å⁻¹, and a parabola has m/mₑ = 3.81 eV Å² × k² over that rise. These masses are the fitted series' at this one point, and the next section's average over all the warm carriers. A rise that is smaller than the fit's miss of 1.4 meV gives only a rough one.

| Along | Rise (meV) | Mass (mₑ) |
| --- | --- | --- |
| (−0.93, −0.36, 0.00) | 1.30 | 4.7 |
| [−1 1 0] | 1.20 | 5.1 |
| [0 0 1] | 0.00 | flat |

The band at the electrons' edge, in eV from that edge, through k = (0, 0, 0):

| Distance (Å⁻¹) | Along [−1 0 0] | Along [0 0 1] | Along (−0.04, 0.98, −0.18) |
| --- | --- | --- | --- |
| −0.24 | 0.1111 | 0.0503 | 0.0357 |
| −0.22 | 0.0930 | 0.0523 | 0.0367 |
| −0.20 | 0.0761 | 0.0520 | 0.0361 |
| −0.18 | 0.0605 | 0.0493 | 0.0339 |
| −0.16 | 0.0468 | 0.0446 | 0.0305 |
| −0.14 | 0.0349 | 0.0383 | 0.0260 |
| −0.12 | 0.0251 | 0.0310 | 0.0209 |
| −0.10 | 0.0171 | 0.0233 | 0.0157 |
| −0.08 | 0.0108 | 0.0160 | 0.0107 |
| −0.06 | 0.0061 | 0.0095 | 0.0064 |
| −0.04 | 0.0027 | 0.0044 | 0.0030 |
| −0.02 | 0.0007 | 0.0011 | 0.0008 |
| 0.00 | 0.0000 | 0.0000 | 0.0000 |
| 0.02 | 0.0007 | 0.0011 | 0.0008 |
| 0.04 | 0.0027 | 0.0044 | 0.0030 |
| 0.06 | 0.0061 | 0.0095 | 0.0064 |
| 0.08 | 0.0108 | 0.0160 | 0.0107 |
| 0.10 | 0.0171 | 0.0233 | 0.0157 |
| 0.12 | 0.0251 | 0.0310 | 0.0209 |
| 0.14 | 0.0349 | 0.0383 | 0.0260 |
| 0.16 | 0.0468 | 0.0446 | 0.0305 |
| 0.18 | 0.0605 | 0.0493 | 0.0339 |
| 0.20 | 0.0761 | 0.0520 | 0.0361 |
| 0.22 | 0.0930 | 0.0523 | 0.0367 |
| 0.24 | 0.1111 | 0.0503 | 0.0357 |

Its rises and masses are found in the same way.

| Along | Rise (meV) | Mass (mₑ) |
| --- | --- | --- |
| [−1 0 0] | 2.70 | 2.3 |
| [0 0 1] | 4.40 | 1.4 |
| (−0.04, 0.98, −0.18) | 3.00 | 2.0 |

### Effective masses

The mass that counts for conduction averages over every valley and band that the carriers occupy. With one time τ between collisions, σ = ne²τ/m, so the calculated σ/τ and n give the tensor 1/m without any knowledge of τ.

For holes at 300 K, BoltzTraP2 returned these densities and conductivities, with σ/τ in 10¹⁶ S/(m s):

| Fermi level into the band (eV) | Holes per cm³ | xx | xy | xz | yy | yz | zz |
| --- | --- | --- | --- | --- | --- | --- | --- |
| −0.270 | 1.04×10¹⁶ | 0.0054 | 0.0011 | 0.0000 | 0.0031 | 0.0000 | 0.0001 |
| −0.250 | 2.25×10¹⁶ | 0.0117 | 0.0023 | 0.0000 | 0.0066 | 0.0000 | 0.0001 |
| −0.230 | 4.87×10¹⁶ | 0.0254 | 0.0051 | −0.0001 | 0.0144 | 0.0000 | 0.0003 |
| −0.210 | 1.06×10¹⁷ | 0.0550 | 0.0110 | −0.0001 | 0.0311 | 0.0000 | 0.0006 |
| −0.190 | 2.29×10¹⁷ | 0.1191 | 0.0238 | −0.0003 | 0.0674 | 0.0000 | 0.0012 |
| −0.170 | 4.95×10¹⁷ | 0.2580 | 0.0515 | −0.0006 | 0.1460 | 0.0000 | 0.0027 |
| −0.150 | 1.07×10¹⁸ | 0.5588 | 0.1114 | −0.0013 | 0.3160 | 0.0001 | 0.0058 |
| −0.130 | 2.32×10¹⁸ | 1.2091 | 0.2405 | −0.0029 | 0.6826 | 0.0002 | 0.0126 |
| −0.110 | 5.01×10¹⁸ | 2.6103 | 0.5172 | −0.0063 | 1.4679 | 0.0004 | 0.0271 |
| −0.090 | 1.08×10¹⁹ | 5.6092 | 1.1023 | −0.0134 | 3.1285 | 0.0008 | 0.0580 |
| −0.070 | 2.29×10¹⁹ | 11.9360 | 2.3049 | −0.0283 | 6.5413 | 0.0014 | 0.1228 |
| −0.050 | 4.78×10¹⁹ | 24.8957 | 4.6347 | −0.0580 | 13.1521 | 0.0023 | 0.2529 |
| −0.030 | 9.58×10¹⁹ | 49.9632 | 8.6426 | −0.1125 | 24.5186 | 0.0020 | 0.4951 |

Between those rows, the 1.0×10¹⁷ holes per cm³ of a net doping of 10¹⁷ have this σ/τ, in the same unit:

```
    0.052081     0.010392    -0.000125
    0.010392     0.029494     0.000008
   -0.000125     0.000008     0.000542
```

Dividing by ne²/mₑ = 0.2818, also in that unit, gives 1/m in 1/mₑ:

```
    0.18482     0.03688    -0.00044
    0.03688     0.10467     0.00003
   -0.00044     0.00003     0.00192
```

Its principal masses are 5.0 along (0.93, 0.36, 0.00), 11 along [−1 1 0] and over 30 along [0 0 1]. The conductivity mass of grains side by side is their harmonic mean, 10.3 mₑ. The Fermi level lies 0.211 eV from the edge, inside the gap, where one parabolic band of free electrons would hold 7.05×10¹⁵ per cm³. The density-of-states mass is therefore (1.00×10¹⁷/7.05×10¹⁵)^(2/3) = 5.86 mₑ.

With four different tenths of the k-points left out of the fit, though never the two at the edges, the conductivity mass is 10.42, 10.39, 10.49 and 10.30. Its largest change, 0.19 mₑ, is taken as the error from the sampling.

For electrons at 300 K, BoltzTraP2 returned these densities and conductivities, with σ/τ in 10¹⁶ S/(m s):

| Fermi level into the band (eV) | Electrons per cm³ | xx | xy | xz | yy | yz | zz |
| --- | --- | --- | --- | --- | --- | --- | --- |
| −0.230 | 1.23×10¹⁶ | 0.0158 | 0.0003 | −0.0004 | 0.0047 | 0.0007 | 0.0081 |
| −0.210 | 2.66×10¹⁶ | 0.0343 | 0.0007 | −0.0008 | 0.0102 | 0.0014 | 0.0176 |
| −0.190 | 5.76×10¹⁶ | 0.0742 | 0.0016 | −0.0018 | 0.0221 | 0.0031 | 0.0382 |
| −0.170 | 1.25×10¹⁷ | 0.1609 | 0.0034 | −0.0038 | 0.0480 | 0.0066 | 0.0828 |
| −0.150 | 2.71×10¹⁷ | 0.3485 | 0.0075 | −0.0083 | 0.1038 | 0.0144 | 0.1793 |
| −0.130 | 5.86×10¹⁷ | 0.7547 | 0.0161 | −0.0180 | 0.2246 | 0.0311 | 0.3879 |
| −0.110 | 1.27×10¹⁸ | 1.6319 | 0.0349 | −0.0388 | 0.4847 | 0.0671 | 0.8372 |
| −0.090 | 2.73×10¹⁸ | 3.5193 | 0.0753 | −0.0834 | 1.0403 | 0.1441 | 1.7977 |
| −0.070 | 5.86×10¹⁸ | 7.5454 | 0.1613 | −0.1770 | 2.2081 | 0.3060 | 3.8198 |
| −0.050 | 1.24×10¹⁹ | 15.9845 | 0.3413 | −0.3673 | 4.5813 | 0.6350 | 7.9405 |
| −0.030 | 2.57×10¹⁹ | 33.0761 | 0.7045 | −0.7290 | 9.0915 | 1.2603 | 15.8141 |
| −0.010 | 5.09×10¹⁹ | 65.6243 | 1.3882 | −1.3366 | 16.6793 | 2.3098 | 29.1649 |
| +0.010 | 9.45×10¹⁹ | 121.8950 | 2.5368 | −2.1677 | 27.1580 | 3.7380 | 47.6818 |

Between those rows, the 1.0×10¹⁷ electrons per cm³ of a net doping of 10¹⁷ have this σ/τ, in the same unit:

```
    0.128822     0.002755    -0.003077
    0.002755     0.038401     0.005319
   -0.003077     0.005319     0.066307
```

Dividing by ne²/mₑ = 0.2818, also in that unit, gives 1/m in 1/mₑ:

```
    0.45715     0.00978    -0.01092
    0.00978     0.13627     0.01888
   -0.01092     0.01888     0.23530
```

Its principal masses are 2.2 along [1 0 0], 4.2 along [0 0 1] and 7.6 along (−0.04, 0.98, −0.18). The conductivity mass of grains side by side is their harmonic mean, 3.62 mₑ. The Fermi level lies 0.176 eV from the edge, inside the gap, where one parabolic band of free electrons would hold 2.77×10¹⁶ per cm³. The density-of-states mass is therefore (1.00×10¹⁷/2.77×10¹⁶)^(2/3) = 2.35 mₑ.

With four different tenths of the k-points left out of the fit, though never the two at the edges, the conductivity mass is 3.617, 3.630, 3.648 and 3.661. Its largest change, 0.041 mₑ, is taken as the error from the sampling. BoltzTraP2's four fits and sums, for both carriers, took 12 s on 4 CPUs (AMD EPYC).

Hotter carriers reach further from the edge, where a band is no longer a parabola and other valleys begin:

| Carriers | T (K) | Lightest | Middle | Heaviest | Conductivity mass | Density-of-states mass |
| --- | --- | --- | --- | --- | --- | --- |
| holes | 300 | 5.02 | 11.1 | over 30 | 10.3 | 5.86 |
| holes | 600 | 6.46 | 21.2 | over 30 | 14.7 | 4.22 |
| holes | 900 | 8.41 | over 30 | over 30 | 19.7 | 3.54 |
| electrons | 300 | 2.18 | 4.19 | 7.55 | 3.62 | 2.35 |
| electrons | 600 | 2.38 | 8.91 | 15.3 | 5.02 | 2.16 |
| electrons | 900 | 2.78 | 14.5 | 22.8 | 6.35 | 1.91 |

### The undoped crystal

A band holds carriers as N = 2(m kT/2πħ²)^(3/2) levels at its edge would, with m the density-of-states mass above. Heat then excites nᵢ = √(N_c N_v) exp(−E_g/2kT) of each kind. The gap is 1.590 + 1.160 = 2.750 eV, with the correction from the dielectric-dependent hybrid of r²SCAN, and is kept at its value for atoms at rest. Hybrids differ in how much exact exchange they mix in, and so in the gap. In the calculation of this polymorph's optics, HSE06 widens it by 2.241 − 1.582 = 0.659 eV. That would multiply nᵢ at 300 K by exp((1.160 − 0.659) eV/2kT), which is about 16000, and shows how uncertain nᵢ is.

| T (K) | N_c (per cm³) | N_v (per cm³) | E_g/2kT | nᵢ (per cm³) | Fermi level above the valence top (eV) |
| --- | --- | --- | --- | --- | --- |
| 300 | 9.07×10¹⁹ | 3.56×10²⁰ | 53.19 | 0.00142 | 1.393 |
| 600 | 2.25×10²⁰ | 6.14×10²⁰ | 26.60 | 1.05×10⁹ | 1.401 |
| 900 | 3.45×10²⁰ | 8.70×10²⁰ | 17.73 | 1.09×10¹³ | 1.411 |

### Limits

A mass's error bar is its largest change when a tenth of the k-points is left out of the fit. That covers the sampling alone, and not the functional or the model. Spin–orbit coupling is left out of S5, though heavy elements make up much of a band edge in the run that relaxed the cell, so that side's mass is uncertain. No Boltzmann mobility is given for holes. The holes' conductivity mass is over 3 electron masses, so they would go only about an atomic spacing between collisions, and band transport doesn't describe them. No Boltzmann mobility is given for electrons. The electrons' conductivity mass is over 3 electron masses, so they would go only about an atomic spacing between collisions, and band transport doesn't describe them. Whether the crystal can be doped is a question for its defects.
